# Simulated properties of Zn5Fe5Co5Br24O3, polymorph S533

The nominal charges in Zn5Fe5Co5Br24O3 are Zn +2, Fe +2, Co +2, Br -1 and O -2. A structure search gave the polymorphs and their orderings their names. “The learned potential” is the interatomic potential of that search. Our DFT code, like VASP, is a plane-wave DFT code. r²SCAN+EpsX is a hybrid whose share of exact exchange is set by the crystal's calculated ε∞. These logs supplement a report on the compound, whose other calculations supply the inputs that aren't derived here.

S533, an ordered state, as relaxed in r²SCAN+rVV10 with no U, in fractional coordinates:
P1; a 6.438, b 6.465, c 27.680, α 85.5, β 87.8, γ 60.3
Zn 0.872 0.422 0.734
Zn 0.754 0.236 0.053
Zn 0.950 0.499 0.975
Zn 0.538 0.289 0.945
Zn 0.137 0.626 0.077
Fe 0.088 0.910 0.978
Fe 0.208 0.155 0.510
Fe 0.541 0.086 0.733
Fe 0.348 0.088 0.038
Fe 0.543 0.490 0.510
Co 0.208 0.229 0.287
Co 0.874 0.895 0.287
Co 0.874 0.824 0.510
Co 0.541 0.562 0.288
Co 0.209 0.750 0.733
Br 0.873 0.476 0.563
Br 0.876 0.545 0.339
Br 0.876 0.171 0.457
Br 0.873 0.248 0.236
Br 0.221 0.263 0.120
Br 0.881 0.035 0.899
Br 0.211 0.064 0.786
Br 0.875 0.102 0.681
Br 0.545 0.136 0.563
Br 0.541 0.211 0.339
Br 0.545 0.840 0.457
Br 0.540 0.912 0.236
Br 0.874 0.958 0.123
Br 0.537 0.685 0.942
Br 0.877 0.732 0.786
Br 0.539 0.768 0.680
Br 0.205 0.807 0.563
Br 0.207 0.879 0.339
Br 0.206 0.510 0.457
Br 0.208 0.579 0.236
Br 0.528 0.647 0.082
Br 0.190 0.372 0.902
Br 0.537 0.406 0.787
Br 0.207 0.440 0.680
O 0.066 0.661 0.011
O 0.572 0.166 0.011
O 0.030 0.191 0.012
Zn has 4 or 6 Br/O at 1.90–2.64 Å; Fe has 4 or 6 Br/O at 1.85–2.70 Å; Co has 6 Br at 2.57–2.60 Å.
By those neighbours, the Zn polyhedra share corners with one another and form isolated groups and sheets; the Fe polyhedra share corners and edges with one another and form isolated groups and sheets; the Co polyhedra share edges with one another and form isolated groups and sheets. All the bonds between cations and anions together form sheets.

A calculation below may use another cell or other axes, or relax the structure again.

## Magnetism of Zn5Fe5Co5Br24O3, polymorph S533

These runs look for the magnetic ground state. They fix a Hubbard U, try several fillings of the open shells, and go on to compare spin orders where there are any to compare.

Starting structure, polymorph S533, as r²SCAN+rVV10 relaxed it
atoms  volume (Å³ an atom)
42     23.761

Our DFT code, linear response in r²SCAN+U, polymorph S533, in a first state, with U in = Co 4.0 eV, Fe 4.0 eV, cell repeated 2×1×1
Crystal: 84 atoms, lattice volume = 1995.885 Å³
Fe (atom 3 and its equivalents): n₀ = 6.2580, χ₀ = -0.0805 eV⁻¹, χ = -0.0610 eV⁻¹, U = 3.979 eV
Fe (atom 4 and its equivalents): n₀ = 6.2553, χ₀ = -0.0793 eV⁻¹, χ = -0.0628 eV⁻¹, U = 3.299 eV
Fe (atom 5 and its equivalents): n₀ = 6.2571, χ₀ = -0.0799 eV⁻¹, χ = -0.0632 eV⁻¹, U = 3.312 eV
Fe (atom 6 and its equivalents): n₀ = 6.2550, χ₀ = -0.0788 eV⁻¹, χ = -0.0603 eV⁻¹, U = 3.901 eV
Fe (atom 7 and its equivalents): n₀ = 6.2555, χ₀ = -0.0793 eV⁻¹, χ = -0.0628 eV⁻¹, U = 3.297 eV
Co (atom 8 and its equivalents): n₀ = 7.2726, χ₀ = -0.0934 eV⁻¹, χ = -0.0685 eV⁻¹, U = 3.894 eV
Co (atom 9 and its equivalents): n₀ = 7.2720, χ₀ = -0.0933 eV⁻¹, χ = -0.0684 eV⁻¹, U = 3.892 eV
Co (atom 10 and its equivalents): n₀ = 7.2677, χ₀ = -0.0927 eV⁻¹, χ = -0.0682 eV⁻¹, U = 3.868 eV
(the other sites' lines are left out, though they count in each element's mean)

Our DFT code, linear response in r²SCAN+U, polymorph S533, in the lowest state of the search below, with U in = Co 3.89 eV, Fe 3.56 eV, cell repeated 2×1×1
Crystal: 84 atoms, lattice volume = 1995.885 Å³
Fe (atom 3 and its equivalents): n₀ = 6.2679, χ₀ = -0.0859 eV⁻¹, χ = -0.0633 eV⁻¹, U = 4.152 eV
Fe (atom 4 and its equivalents): n₀ = 6.2672, χ₀ = -0.0847 eV⁻¹, χ = -0.0660 eV⁻¹, U = 3.336 eV
Fe (atom 5 and its equivalents): n₀ = 6.2690, χ₀ = -0.0852 eV⁻¹, χ = -0.0663 eV⁻¹, U = 3.348 eV
Fe (atom 6 and its equivalents): n₀ = 6.2654, χ₀ = -0.0840 eV⁻¹, χ = -0.0631 eV⁻¹, U = 3.932 eV
Fe (atom 7 and its equivalents): n₀ = 6.2660, χ₀ = -0.0846 eV⁻¹, χ = -0.0660 eV⁻¹, U = 3.336 eV
Co (atom 8 and its equivalents): n₀ = 7.2758, χ₀ = -0.0950 eV⁻¹, χ = -0.0693 eV⁻¹, U = 3.902 eV
Co (atom 9 and its equivalents): n₀ = 7.2753, χ₀ = -0.0949 eV⁻¹, χ = -0.0692 eV⁻¹, U = 3.900 eV
Co (atom 10 and its equivalents): n₀ = 7.2712, χ₀ = -0.0945 eV⁻¹, χ = -0.0691 eV⁻¹, U = 3.880 eV
(the other sites' lines are left out, though they count in each element's mean)



Occupation-matrix control in r²SCAN+U, polymorph S533, Fe with 6 electrons: 9 of 9 starts converged (the shell has 5 high-spin fillings), and the lowest 9 are listed
start                         above lowest (eV an ion)  gap (eV)  moments (μB)
↑ z2 xz yz x2-y2 xy, ↓ xz     0.0000                    2.82      Fe |m| 3.20 to 3.65 Co |m| 2.70 to 2.71
↑ z2 xz yz x2-y2 xy, ↓ yz     0.0001                    2.81      Fe |m| 3.20 to 3.65 Co |m| 2.70 to 2.71
↑ z2 xz yz x2-y2 xy, ↓ x2-y2  0.0001                    2.81      Fe |m| 3.20 to 3.65 Co |m| 2.70 to 2.71
↑ z2 xz yz x2-y2 xy, ↓ z2     0.0009                    2.82      Fe |m| 3.20 to 3.65 Co |m| 2.70 to 2.71
↑ z2 xz yz x2-y2 xy, ↓ xy     0.0050                    2.87      Fe |m| 3.20 to 3.65 Co |m| 2.70 to 2.71
↑ z2 xz yz, ↓ z2 xz yz        1.0359                    2.18      Fe |m| 0.00 to 3.65 Co |m| 2.70 to 2.71
↑ xz yz x2-y2 xy, ↓ xz yz     1.2472                    1.98      Fe |m| 1.66 to 1.93 Co |m| 2.70 to 2.71
↑ z2 xz yz xy, ↓ xz yz        1.2482                    2.00      Fe |m| 1.65 to 1.93 Co |m| 2.70 to 2.71
↑ xz yz xy, ↓ xz yz xy        1.2877                    2.98      Fe |m| 0.00 to 0.05 Co |m| 2.70 to 2.71

Occupation-matrix control in r²SCAN+U, polymorph S533, Co with 7 electrons: 12 of 12 starts converged (the shell has 10 high-spin fillings), and the lowest 10 are listed
start                            above lowest (eV an ion)  gap (eV)  moments (μB)
↑ z2 xz yz x2-y2 xy, ↓ x2-y2 xy  0.0000                    2.82      Fe |m| 3.20 to 3.65 Co |m| 2.70 to 2.71
↑ z2 xz yz x2-y2 xy, ↓ xz xy     0.1683                    2.38      Fe |m| 3.20 to 3.65 Co |m| 2.68 to 2.69 Br |m| 0.00 to 0.10
↑ z2 xz yz x2-y2 xy, ↓ yz xy     0.1706                    2.41      Fe |m| 3.20 to 3.65 Co |m| 2.68 to 2.69 Br |m| 0.00 to 0.12
↑ z2 xz yz x2-y2 xy, ↓ xz yz     0.1719                    2.42      Fe |m| 3.20 to 3.65 Co |m| 2.68 to 2.69 Br |m| 0.00 to 0.12
↑ z2 xz yz x2-y2 xy, ↓ xz x2-y2  0.6152                    2.42      Fe |m| 3.20 to 3.65 Co |m| 2.76 to 2.77
↑ z2 xz yz x2-y2 xy, ↓ z2 xz     0.6152                    2.42      Fe |m| 3.20 to 3.65 Co |m| 2.76 to 2.77
↑ z2 xz yz x2-y2 xy, ↓ yz x2-y2  0.6220                    2.28      Fe |m| 3.20 to 3.65 Co |m| 2.76 to 2.77
↑ z2 xz yz x2-y2 xy, ↓ z2 xy     0.6220                    2.44      Fe |m| 3.20 to 3.65 Co |m| 2.76 to 2.77
↑ z2 xz yz x2-y2 xy, ↓ z2 yz     0.6221                    2.28      Fe |m| 3.20 to 3.65 Co |m| 2.76 to 2.77
↑ z2 xz yz xy, ↓ xz yz xy        0.9034                    1.67      Fe |m| 3.20 to 3.65 Co |m| 0.96 to 0.97

U-ramping in r²SCAN+U, polymorph S533
share of U  E (eV)         gap (eV)
0           -133477.33662  0.111
0.1         -133476.58064  0.208
0.2         -133475.86202  0.5
0.4         -133474.508    1.091
0.6         -133473.24914  1.677
0.8         -133472.07572  2.256
1           -133470.98173  2.815

The routes to the ground state at that U, polymorph S533. Each is named for its start, which the run is free to leave. The fillings tried have the nominal charge's count of electrons, or one within an electron of it. Where none of them beat the state that the search began with, an element's lowest filling is that state's
route                          E (eV)         gap (eV)  moments (μB)
lowest of all                  -133471.01434  2.902     Fe -3.19,+3.65,-3.64,+3.20,+3.65 Co -2.70,-2.70,+2.71,-2.70,+2.70
each element's lowest filling  -133470.98211  2.813     Fe +3.20,+3.65,+3.65,+3.21,+3.65 Co +2.70,+2.70,+2.71,+2.70,+2.71
Our code's search              -133471.01434  2.902     Fe -3.19,+3.65,-3.64,+3.20,+3.65 Co -2.70,-2.70,+2.71,-2.70,+2.70
U-ramping                      -133470.98173  2.815     Fe +3.20,+3.65,+3.65,+3.21,+3.65 Co +2.70,+2.70,+2.71,+2.70,+2.71

Unlike fillings after relaxation of the cell and atoms in r²SCAN+U+D4, polymorph S533. The spin orders are calculated on filling 2
state      atoms  volume (Å³ an atom)  space group  E (eV)         gap (eV)  moments (μB)
filling 1  42     24.625               P1           -133475.69782  2.937     Fe +3.25,+3.67,+3.67,+3.32,+3.67 Co +2.72,+2.72,+2.73,+2.72,+2.72
filling 2  42     24.632               P1           -133475.70343  2.929     Fe +3.25,+3.67,+3.67,+3.32,+3.67 Co +2.72,+2.72,+2.73,+2.72,+2.72
filling 3  42     24.622               P1           -133475.67915  2.934     Fe +3.25,+3.67,+3.67,+3.33,+3.67 Co +2.72,+2.72,+2.72,+2.72,+2.73

The same in HSE06+D4, polymorph S533
state      E (eV)         gap (eV)  moments (μB)
filling 2  -133198.85555  2.47      Fe +3.24,+3.64,+3.64,+3.31,+3.64 Co +2.69,+2.69,+2.69,+2.69,+2.69 Br |m| 0.00 to 0.11
filling 3  -133198.83317  2.524     Fe +3.24,+3.64,+3.65,+3.31,+3.65 Co +2.69,+2.69,+2.69,+2.69,+2.69 Br |m| 0.00 to 0.11

The primitive cell to which the supercells and wavevectors below refer, and its spins, polymorph S533
a =   6.4905   0.0135  -0.0014  (Å; length 6.491)
b =   3.2718   5.7001   0.0317  (Å; length 6.572)
c =  -1.0811  -1.6969  27.9879  (Å; length 28.060)
element  fractional position   moment (μB)
Fe       0.0006 0.0757 0.9819  +3.25
Fe       0.7944 0.8412 0.5094  +3.67
Fe       0.4659 0.9036 0.7333  +3.67
Fe       0.6207 0.9392 0.0344  +3.32
Fe       0.4624 0.5058 0.5095  +3.67
Co       0.7896 0.7759 0.2863  +2.72
Co       0.1230 0.1092 0.2862  +2.72
Co       0.1285 0.1734 0.5095  +2.73
Co       0.4561 0.4427 0.2866  +2.72
Co       0.7994 0.2369 0.7334  +2.72

Collinear spin orders in r²SCAN+U, polymorph S533: the lowest 14 of 38, each against parallel spins in its own supercell (rows of the matrix on the primitive cell)
supercell    spins                 above parallel (meV a primitive cell)  gap (eV)
100/010/001  ududduuduu            -35.552                                2.88
100/010/001  uudduddudd            -35.473                                2.87
100/010/001  udddduudud            -34.359                                2.87
100/010/001  uuuduuuuuu            -30.771                                2.88
100/010/001  ududdudduu            -28.328                                2.88
100/010/001  uudduuduud            -27.880                                2.87
100/010/001  uudduuuudd            -27.631                                2.87
100/010/001  ududuuudud            -25.084                                2.93
101/010/002  uuduuddudddudduddudd  -23.946                                2.89
100/010/001  uuddduuuuu            -23.694                                2.93
100/010/001  uuuddduduu            -22.662                                2.92
100/010/001  uddddddudu            -21.310                                2.93
100/020/001  dddduudddduuuududddd  -19.833                                2.92
101/010/002  uuduuuuuudduuduuuuuu  -19.801                                2.89

The order that is called the lowest from here on, polymorph S533
ududduuduu in 100/010/001

Our DFT code, HSE06, polymorph S533, the lowest order, run in supercell 100/010/001
Crystal: 42 atoms, lattice volume = 1034.558 Å³
Magnetization: 5.0000 μB (208.0000 up, 203.0000 down)
Absolute magnetization: 35.1780 μB (∫|ρ↑−ρ↓|, with the PAW one-centre terms)
E sigma→0 (E₀):  -133188.693121 eV

Our DFT code, HSE06, polymorph S533, a rival (uudduddudd in 100/010/001), run in supercell 100/010/001
Crystal: 42 atoms, lattice volume = 1034.558 Å³
Magnetization: -5.0000 μB (203.0000 up, 208.0000 down)
Absolute magnetization: 35.1794 μB (∫|ρ↑−ρ↓|, with the PAW one-centre terms)
E sigma→0 (E₀):  -133188.693054 eV

That rival above the lowest order, polymorph S533. It is the closest among the orders that fit one supercell with the lowest, kept their moments before the hybrid and differ from it in the fitted pairs' alignments. The hybrid's difference is rounded to a hundredth of a meV
functional  meV a primitive cell
r²SCAN+U    0.079
HSE06       0.070

Classical Monte Carlo on the fitted couplings, without anisotropy, polymorph S533. Those that aren't determined keep the damped fit's own values. The order parameter m is the root of the spins' share in their strongest wavevector, and the other columns are the largest cell's. χ is from the net moment's mean square with nothing subtracted, so in a cell with a net moment it grows with the cell
T (K)  m, 720 spins  m, 1280 spins  m, 2880 spins  C (k_B a spin)  χ (μB/T a spin)  net moment / saturation  wavevector
2.07   0.893         0.890          0.894          1.07            169              0.236                    0 0 0
2.74   0.854         0.844          0.855          1.16            114              0.223                    0 0 0
3.64   0.779         0.804          0.799          1.32            72.2             0.205                    0 0 0
4.83   0.683         0.721          0.710          1.28            39               0.173                    0 0 0
5.97   0.568         0.576          0.593          1.31            16.1             0.123                    0 0 0
7.93   0.449         0.404          0.386          1.45            1.16             0.035                    0 0 0.5
10     0.310         0.298          0.234          0.68            0.482            0.026                    0 0 0.5
13     0.267         0.228          0.180          0.42            0.27             0.022                    0.083 0 0
17.3   0.236         0.190          0.135          0.28            0.158            0.019                    0.083 0 0.5

Peaks in that Monte Carlo, polymorph S533
spins  peak of m's variance (K)  maximum of smoothed C (K)  its height (k_B a spin)
720    5.08                      5.97                       1.47
1280   6.1                       7.93                       1.41
2880   6.84                      7.39                       1.37
peak of m's variance for 8 sets of couplings drawn from the fit's errors, each cooled through half as many temperatures, 720 spins (K): 7.05, 5.02, 7.62, 8.16, 4.12, 6.7, 13.3, 6.98
their standard deviation (K): 2.74
m at the lowest temperature (1.17 K), from the smallest cell to the largest: 0.934, 0.941, 0.942
the largest cell's strongest wavevector at the 27 temperatures below the peak: 0 0 0 at 27
its highest m there: 0.942

The lowest order after its own relaxation in r²SCAN+U+D4, polymorph S533
state         atoms  volume (Å³ an atom)  space group  E (eV)         gap (eV)  moments (μB)
lowest order  42     24.625               P1           -133475.73993  2.92      Fe +3.24,-3.67,+3.67,-3.31,-3.67 Co +2.72,+2.72,-2.72,+2.72,+2.72



Our DFT code, the lowest of the runs with spin–orbit coupling, polymorph S533. Fully relativistic potentials give this energy a zero of its own.
r²SCAN+U gives a shell that isn't half full too little orbital moment, in an f shell by several times, so its orbital and total moments here are unreliable
Magnetization: |M| = 4.9942 μB,  M = (-0.0001, +4.9942, +0.0001) μB
E sigma→0 (E₀):  -133364.721647 eV
--- Hubbard shell moments (per corrected site; Tr N in electrons; μ in μ_B) ---
  shell 0 (Fe): Tr N=6.2609  μ_S=(+0.0002, +3.6800, +0.0002)  μ_L=(+0.0085, +0.0635, +0.0102)  μ=(+0.0087, +3.7435, +0.0104)
  shell 1 (Fe): Tr N=6.2533  μ_S=(-0.0002, -3.7299, +0.0001)  μ_L=(-0.0126, -0.0525, +0.0052)  μ=(-0.0128, -3.7823, +0.0054)
  shell 2 (Fe): Tr N=6.2524  μ_S=(+0.0002, +3.7297, +0.0001)  μ_L=(+0.0094, +0.0535, +0.0040)  μ=(+0.0096, +3.7832, +0.0041)
  shell 3 (Fe): Tr N=6.2377  μ_S=(-0.0000, -3.7101, +0.0000)  μ_L=(+0.0005, -0.0335, +0.0003)  μ=(+0.0005, -3.7436, +0.0003)
  shell 4 (Fe): Tr N=6.2535  μ_S=(+0.0002, -3.7297, -0.0001)  μ_L=(+0.0088, -0.0536, -0.0037)  μ=(+0.0090, -3.7834, -0.0038)
  (the other shells' lines are left out)

Our DFT code, high-frequency dielectric tensor by linear response in HSE06, polymorph S533, and the hybrid's share of exact exchange
  3.833   -0.028    0.001
 -0.028    3.855   -0.008
  0.001   -0.008    3.261
3 / trace = 3 / 10.949 = 0.274
Our DFT code warned that the k-mesh looks too coarse for this response.

On the structure relaxed in r2SCAN+EpsX+D4, polymorph S533 (42 atoms, P1, 24.146 Å³ an atom). The gaps are between the points of a coarse k-mesh, and so are upper limits
method and order                E (eV)         gap (eV)  net moment (μB)  moments (μB)
r2SCAN+EpsX+D4, lowest order    -133448.23469  4.117     5.0              Fe +3.26,-3.68,+3.68,-3.33,-3.68 Co +2.73,+2.73,-2.74,+2.73,+2.74
r2SCAN+EpsX+D4, parallel spins  -133448.19384  4.088     35.0             Fe +3.27,+3.68,+3.68,+3.33,+3.68 Co +2.73,+2.73,+2.74,+2.73,+2.74
HSE06+D4, lowest order          -133199.01683  2.425     5.0              Fe +3.20,-3.63,+3.63,-3.27,-3.63 Co +2.68,+2.68,-2.68,+2.67,+2.68 Br |m| 0.00 to 0.11

The lowest order's own cell after that relaxation, and its moments over 0.3 μB, polymorph S533
a =   6.4509   0.0107  -0.0010  (Å; length 6.451)
b =   3.2495   5.6698   0.0314  (Å; length 6.535)
c =  -1.0722  -1.6890  27.7446  (Å; length 27.817)
element  fractional position   moment (μB)
Fe       0.0031 0.0748 0.9827  +3.26
Fe       0.7945 0.8400 0.5094  -3.68
Fe       0.4669 0.8992 0.7326  +3.68
Fe       0.6229 0.9387 0.0340  -3.33
Fe       0.4625 0.5049 0.5095  -3.68
Co       0.7878 0.7797 0.2869  +2.73
Co       0.1212 0.1130 0.2868  +2.73
Co       0.1286 0.1723 0.5094  -2.74
Co       0.4543 0.4464 0.2872  +2.73
Co       0.8005 0.2324 0.7327  +2.73

### Limits

An order is the lowest only among the collinear ones that were tried, and on the one state of the open shells that they started from. Any temperature is for classical spins with fitted couplings. For an open f shell that isn't half filled, those leave out the shell's large anisotropy, and the temperature is no prediction.

## Thermal expansion and heat capacity of polymorph S533

The phonons here are calculated in the learned interatomic potential that was used for the structure search.

A harmonic crystal doesn't expand. A real one does because its frequencies change with strain, so that straining it can lower the phonons' free energy at the cost of some elastic energy. Two routes are taken. The first expands to first order about the static structure, which gives every direction. The second finds the least of the free energy over several volumes, which also gives the bulk modulus against temperature, but it keeps the static shape of the cell at each volume. Neither includes the change of frequency that the phonons' own amplitudes bring.

### Polymorph S533

The structure (P1, 42 atoms) was taken from DFT and relaxed again in the learned potential, since phonons need a structure at rest in the forces that are used. Its volume went from 23.761 to 23.852 Å³ per atom, a change of 0.4%, and the furthest that an atom moved within the cell was 0.604 Å. The conventional cell is then a = 6.444, b = 6.491 and c = 27.700 Å, with α = 86.1°, β = 87.7° and γ = 60.1°.

The force constants come from moving each of the 42 atoms of the primitive cell by ±0.02 Å along three axes, in a supercell of 1638 atoms. On a mesh of 12×12×2 wave vectors, which avoids Γ, the frequencies reach 19.16 THz and average 4.60 THz. The lowest is 0.18 THz, so none is imaginary.

The mesh's modes are spread as follows, per atom of the crystal. Each mode is divided among the elements by their shares of its kinetic energy.

| Frequency (THz) | All | O | Fe | Co | Zn | Br |
| --- | --- | --- | --- | --- | --- | --- |
| 0.00 to 0.64 | 0.0192 | 0.0003 | 0.0018 | 0.0018 | 0.0025 | 0.0127 |
| 0.64 to 1.28 | 0.1361 | 0.0019 | 0.0131 | 0.0110 | 0.0197 | 0.0902 |
| 1.28 to 1.92 | 0.2292 | 0.0025 | 0.0210 | 0.0206 | 0.0356 | 0.1494 |
| 1.92 to 2.56 | 0.3267 | 0.0031 | 0.0377 | 0.0397 | 0.0413 | 0.2049 |
| 2.56 to 3.19 | 0.4251 | 0.0035 | 0.0334 | 0.0281 | 0.0380 | 0.3222 |
| 3.19 to 3.83 | 0.3702 | 0.0031 | 0.0250 | 0.0221 | 0.0339 | 0.2861 |
| 3.83 to 4.47 | 0.1437 | 0.0021 | 0.0149 | 0.0079 | 0.0231 | 0.0957 |
| 4.47 to 5.11 | 0.4950 | 0.0036 | 0.0476 | 0.0786 | 0.0222 | 0.3430 |
| 5.11 to 5.75 | 0.2029 | 0.0079 | 0.0445 | 0.0576 | 0.0174 | 0.0756 |
| 5.75 to 6.39 | 0.2272 | 0.0060 | 0.0497 | 0.0657 | 0.0327 | 0.0732 |
| 6.39 to 7.03 | 0.1245 | 0.0026 | 0.0336 | 0.0239 | 0.0275 | 0.0369 |
| 7.03 to 7.67 | 0.0417 | 0.0029 | 0.0059 | 0.0001 | 0.0194 | 0.0133 |
| 7.67 to 8.30 | 0.0443 | 0.0033 | 0.0112 | 0.0000 | 0.0207 | 0.0091 |
| 8.94 to 9.58 | 0.0367 | 0.0149 | 0.0074 | 0.0000 | 0.0130 | 0.0014 |
| 9.58 to 10.22 | 0.0109 | 0.0079 | 0.0008 | 0.0000 | 0.0020 | 0.0001 |
| 12.14 to 12.78 | 0.0238 | 0.0210 | 0.0012 | 0.0000 | 0.0014 | 0.0001 |
| 13.41 to 14.05 | 0.0165 | 0.0144 | 0.0012 | 0.0000 | 0.0009 | 0.0000 |
| 14.05 to 14.69 | 0.0096 | 0.0084 | 0.0007 | 0.0000 | 0.0005 | 0.0000 |
| 14.69 to 15.33 | 0.0215 | 0.0193 | 0.0008 | 0.0000 | 0.0014 | 0.0000 |
| 15.33 to 15.97 | 0.0238 | 0.0214 | 0.0010 | 0.0000 | 0.0013 | 0.0001 |
| 16.61 to 17.25 | 0.0146 | 0.0131 | 0.0012 | 0.0000 | 0.0002 | 0.0000 |
| 17.25 to 17.89 | 0.0093 | 0.0086 | 0.0005 | 0.0000 | 0.0001 | 0.0000 |
| 18.53 to 19.16 | 0.0476 | 0.0422 | 0.0030 | 0.0000 | 0.0024 | 0.0000 |

#### Heat capacity and entropy

With x = hν/kT, a mode adds k·x²eˣ/(eˣ − 1)² to the heat capacity, k[x/(eˣ − 1) − ln(1 − e⁻ˣ)] to the entropy, and hν/2 + kT ln(1 − e⁻ˣ) to the free energy. These are averaged over the mesh, and given per atom. The mean square frequency is 32.22 THz², which corresponds to a Debye temperature of (h/k)·√(5⟨ν²⟩/3) = 352 K.

| T (K) | Free energy (meV) | Energy (meV) | Entropy (k) | Cv (k) | Cv (J/(g K)) |
| --- | --- | --- | --- | --- | --- |
| 0 | 28.55 | 28.55 | 0.0000 | 0.0000 | 0.0000 |
| 30 | 28.34 | 29.02 | 0.2606 | 0.5488 | 0.0669 |
| 40 | 28.04 | 29.63 | 0.4622 | 0.8672 | 0.1056 |
| 50 | 27.54 | 30.51 | 0.6883 | 1.1645 | 0.1419 |
| 75 | 25.42 | 33.68 | 1.2770 | 1.7364 | 0.2115 |
| 100 | 22.07 | 37.83 | 1.8297 | 2.0946 | 0.2552 |
| 125 | 17.58 | 42.61 | 2.3233 | 2.3215 | 0.2828 |
| 150 | 12.10 | 47.78 | 2.7608 | 2.4729 | 0.3013 |
| 200 | −1.45 | 58.87 | 3.5001 | 2.6566 | 0.3236 |
| 250 | −17.87 | 70.56 | 4.1050 | 2.7600 | 0.3362 |
| 300 | −36.69 | 82.60 | 4.6143 | 2.8238 | 0.3440 |
| 350 | −57.53 | 94.87 | 5.0529 | 2.8657 | 0.3491 |
| 400 | −80.15 | 107.28 | 5.4376 | 2.8945 | 0.3526 |
| 450 | −104.33 | 119.80 | 5.7798 | 2.9151 | 0.3551 |
| 500 | −129.91 | 132.39 | 6.0877 | 2.9303 | 0.3570 |
| 600 | −184.75 | 157.74 | 6.6239 | 2.9507 | 0.3595 |
| 700 | −243.84 | 183.22 | 7.0798 | 2.9634 | 0.3610 |
| 800 | −306.59 | 208.80 | 7.4761 | 2.9717 | 0.3620 |
| 900 | −372.56 | 234.43 | 7.8265 | 2.9776 | 0.3627 |
| 1000 | −441.38 | 260.11 | 8.1404 | 2.9817 | 0.3632 |

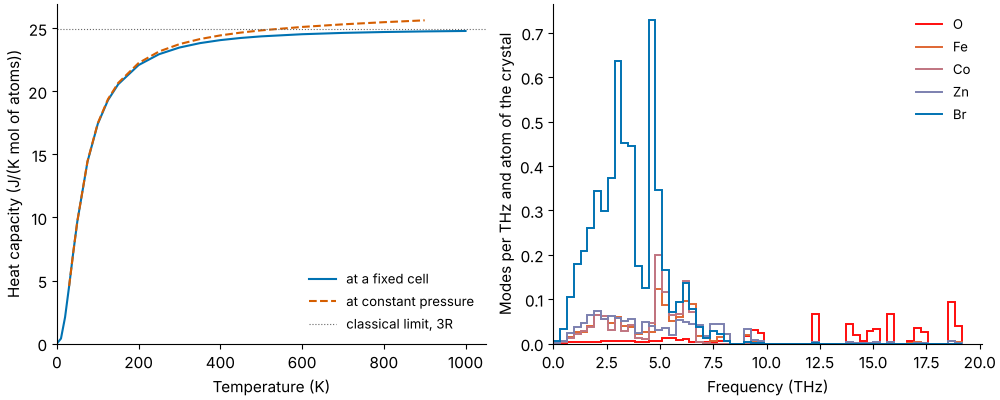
The lattice's heat capacity in S533 (left), and the density of the phonons from which it comes, divided among the elements by their shares of each mode's kinetic energy (right). The curve at constant pressure ends before the strain from warming passes 1.7% in the mean or 3% in one direction.

#### Stiffness

The cell was strained by ±0.6% in each of the six Voigt directions, with shears as engineering strains, and its atoms were relaxed each time. x, y and z are the Cartesian axes in which the conventional cell's unit vectors are a = (−1.000, 0.000, 0.001), b = (−0.499, −0.867, −0.005), c = (−0.039, −0.061, 0.997). Stresses are in GPa, and positive in tension.

| Strain | xx | yy | zz | yz | xz | xy | Energy (meV/atom) | Largest shift (Å) |
| --- | --- | --- | --- | --- | --- | --- | --- | --- |
| +xx | 0.401 | 0.143 | 0.047 | 0.001 | 0.000 | 0.008 | 0.182 | 0.014 |
| −xx | −0.411 | −0.148 | −0.049 | −0.001 | 0.000 | −0.009 | 0.185 | 0.015 |
| +yy | 0.144 | 0.369 | 0.048 | 0.006 | 0.000 | 0.009 | 0.168 | 0.022 |
| −yy | −0.147 | −0.379 | −0.049 | −0.008 | 0.000 | −0.008 | 0.171 | 0.027 |
| +zz | 0.045 | 0.046 | 0.141 | 0.001 | 0.000 | 0.000 | 0.064 | 0.016 |
| −zz | −0.051 | −0.052 | −0.158 | −0.002 | 0.000 | 0.000 | 0.072 | 0.016 |
| +yz | 0.000 | 0.007 | 0.000 | 0.031 | −0.001 | 0.001 | 0.016 | 0.011 |
| −yz | −0.001 | −0.006 | −0.003 | −0.031 | 0.001 | −0.001 | 0.016 | 0.011 |
| +xz | 0.000 | −0.001 | −0.002 | −0.001 | 0.030 | 0.000 | 0.016 | 0.014 |
| −xz | −0.001 | −0.001 | −0.002 | 0.001 | −0.031 | 0.000 | 0.016 | 0.014 |
| +xy | 0.007 | 0.008 | 0.000 | 0.001 | 0.000 | 0.120 | 0.056 | 0.011 |
| −xy | −0.010 | −0.009 | 0.000 | −0.001 | 0.000 | −0.121 | 0.056 | 0.010 |

Each column of the stiffness is the difference between two such stresses over 0.012. So C₁₁ = (0.401 − (−0.411))/0.012 = 67.6 GPa. Making the matrix symmetric and giving it the relaxed structure's symmetry changes no entry by more than 0.1 GPa.

| C (GPa) | xx | yy | zz | yz | xz | xy |
| --- | --- | --- | --- | --- | --- | --- |
| xx | 67.6 | 24.3 | 8.0 | 0.1 | 0.0 | 1.4 |
| yy | 24.3 | 62.4 | 8.2 | 1.1 | 0.0 | 1.4 |
| zz | 8.0 | 8.2 | 24.9 | 0.3 | 0.0 | 0.0 |
| yz | 0.1 | 1.1 | 0.3 | 5.2 | −0.2 | 0.2 |
| xz | 0.0 | 0.0 | 0.0 | −0.2 | 5.1 | 0.0 |
| xy | 1.4 | 1.4 | 0.0 | 0.2 | 0.0 | 20.1 |

Its least eigenvalue is 5.0 GPa, so it resists every strain. Its inverse is the compliance S, and one over the sum of S's upper left nine entries is the static bulk modulus under even pressure, 19.5 GPa.

#### Grüneisen parameters

The force constants were calculated again in each of the twelve strained cells. A mode with eigenvector e and angular frequency ω then has γᵢ = −⟨e|∂D/∂εᵢ|e⟩/(2ω²) = −∂ln ω/∂εᵢ, where D is the dynamical matrix, and its volume parameter is the mean of γ along x, y and z. The optical modes at Γ are these. Modes within 0.005 THz share their mean. No separate long-range electric term is added to the phonons, so the splitting of longitudinal from transverse optical modes is missing at Γ and rough near it.

| Mode | THz | Mostly | γ xx | γ yy | γ zz | γ volume |
| --- | --- | --- | --- | --- | --- | --- |
| 4 | 0.32 | Br 59% | 1.53 | 3.33 | 9.74 | 4.87 |
| 5 | 0.33 | Br 62% | 3.48 | 0.88 | 8.71 | 4.36 |
| 6 | 0.37 | Br 71% | 2.24 | 1.22 | 8.65 | 4.04 |
| 7 | 0.37 | Br 72% | 2.24 | 1.22 | 8.65 | 4.04 |
| 8 | 0.53 | Br 71% | 1.30 | 3.66 | 9.39 | 4.79 |
| 9 | 0.54 | Br 70% | 3.66 | 1.13 | 9.44 | 4.74 |
| 10 | 0.66 | Br 67% | 2.10 | −8.56 | 3.39 | −1.02 |
| 11 | 0.76 | Br 65% | 2.08 | −4.79 | 5.20 | 0.83 |
| 12 | 0.80 | Br 71% | 2.74 | 1.05 | 7.93 | 3.91 |
| 13 | 1.12 | Br 74% | 1.93 | 2.09 | 6.75 | 3.59 |
| 14 | 1.16 | Br 79% | 0.42 | 0.81 | 3.37 | 1.53 |
| 15 | 1.63 | Br 60% | 1.01 | −1.48 | −0.33 | −0.27 |
| 16 | 1.80 | Br 53% | 0.54 | −0.82 | 0.20 | −0.03 |
| 17 | 1.86 | Br 57% | −0.09 | −0.06 | 0.78 | 0.21 |
| 18 | 2.01 | Zn 46% | 0.58 | 0.39 | 0.09 | 0.36 |
| 19 | 2.01 | Br 57% | 0.58 | 0.39 | 0.09 | 0.36 |
| 20 | 2.24 | Br 54% | 1.01 | 0.88 | −0.02 | 0.62 |
| 21 | 2.28 | Br 46% | 0.66 | −0.55 | 0.57 | 0.22 |
| 22 | 2.30 | Br 52% | 0.76 | 0.75 | −0.10 | 0.47 |
| 23 | 2.35 | Br 49% | 0.42 | 0.70 | −0.23 | 0.30 |
| 24 | 2.37 | Br 47% | 0.93 | 0.90 | −0.18 | 0.55 |
| 25 | 2.38 | Co 49% | 0.85 | 0.79 | −0.11 | 0.51 |
| 26 | 2.40 | Br 50% | 1.00 | 0.96 | 0.00 | 0.65 |
| 27 | 2.41 | Br 46% | 0.89 | 0.96 | 0.06 | 0.64 |
| 28 | 2.58 | Br 97% | 0.42 | 1.17 | 0.72 | 0.77 |
| 29 | 2.63 | Br 97% | 1.16 | 0.54 | 1.03 | 0.91 |
| 30 | 2.65 | Br 74% | 1.35 | 0.61 | 0.16 | 0.71 |
| 31 | 2.78 | Zn 38% | −0.16 | −0.43 | 0.55 | −0.01 |
| 32 | 2.86 | Br 62% | 0.85 | 1.23 | 0.47 | 0.85 |
| 33 | 2.87 | Br 66% | 0.38 | 0.56 | 0.59 | 0.51 |
| 34 | 2.88 | Br 93% | 0.38 | 0.56 | 0.59 | 0.51 |
| 35 | 2.88 | Br 91% | 0.38 | 0.56 | 0.59 | 0.51 |
| 36 | 2.88 | Br 67% | 0.38 | 0.56 | 0.59 | 0.51 |
| 37 | 2.89 | Br 67% | 0.96 | 0.88 | 0.76 | 0.87 |
| 38 | 2.94 | Br 94% | 0.05 | 0.97 | 0.83 | 0.62 |
| 39 | 2.96 | Br 85% | 0.12 | 1.04 | 0.81 | 0.66 |
| 40 | 2.97 | Br 93% | 0.88 | 0.00 | 0.76 | 0.55 |
| 41 | 2.99 | Br 73% | 0.50 | 0.47 | 0.49 | 0.49 |
| 42 | 2.99 | Br 76% | 0.85 | 0.14 | 0.70 | 0.56 |
| 43 | 3.01 | Br 82% | 0.72 | 0.77 | 0.68 | 0.72 |
| 44 | 3.04 | Br 81% | 0.48 | 1.18 | 0.84 | 0.84 |
| 45 | 3.06 | Br 84% | 0.55 | 1.18 | 0.98 | 0.90 |
| 46 | 3.07 | Br 79% | 1.12 | 0.49 | 0.80 | 0.80 |
| 47 | 3.08 | Br 82% | 0.28 | 1.30 | 0.92 | 0.83 |
| 48 | 3.12 | Br 81% | 1.05 | 0.60 | 0.81 | 0.82 |
| 49 | 3.14 | Br 82% | 0.85 | 0.87 | 1.09 | 0.94 |
| 50 | 3.16 | Br 80% | 1.15 | 0.34 | 1.03 | 0.84 |
| 51 | 3.27 | Br 55% | 0.33 | 0.70 | 0.44 | 0.49 |
| 52 | 3.40 | Br 54% | 0.37 | 0.50 | 0.15 | 0.34 |
| 53 | 3.49 | Br 46% | 0.31 | 0.63 | 0.27 | 0.40 |
| 54 | 3.61 | Br 79% | 1.45 | 0.95 | 0.57 | 0.99 |
| 55 | 3.72 | Br 80% | 1.16 | 1.29 | 0.16 | 0.87 |
| 56 | 3.73 | Br 83% | 1.07 | 1.24 | 0.16 | 0.82 |
| 57 | 3.75 | Br 86% | 1.05 | 1.30 | 0.29 | 0.88 |
| 58 | 3.76 | Br 88% | 1.28 | 0.94 | 0.24 | 0.82 |
| 59 | 3.77 | Br 89% | 0.89 | 1.09 | 0.22 | 0.73 |
| 60 | 3.77 | Br 82% | 0.89 | 1.09 | 0.22 | 0.73 |
| 61 | 3.78 | Br 89% | 1.22 | 1.04 | 0.27 | 0.84 |
| 62 | 3.79 | Br 84% | 0.86 | 0.74 | 0.21 | 0.60 |
| 63 | 3.82 | Br 78% | 0.61 | 0.89 | 0.17 | 0.56 |
| 64 | 3.83 | Br 80% | 0.55 | 1.05 | 0.29 | 0.63 |
| 65 | 3.84 | Br 52% | 0.55 | 1.05 | 0.29 | 0.63 |
| 66 | 3.85 | Br 82% | 0.76 | 0.66 | 0.26 | 0.56 |
| 67 | 3.86 | Br 84% | 0.92 | 0.60 | 0.26 | 0.59 |
| 68 | 4.11 | Br 71% | 2.02 | 3.22 | 0.31 | 1.85 |
| 69 | 4.24 | Br 50% | 0.20 | 1.04 | 0.28 | 0.51 |
| 70 | 4.26 | Br 55% | 0.23 | 2.20 | 0.70 | 1.04 |
| 71 | 4.35 | Br 50% | 2.58 | −0.28 | 0.65 | 0.98 |
| 72 | 4.48 | Br 58% | 2.15 | 2.67 | 0.27 | 1.70 |
| 73 | 4.51 | Br 77% | 1.70 | 1.78 | 0.37 | 1.28 |
| 74 | 4.53 | Br 79% | 1.63 | 1.71 | 0.43 | 1.26 |
| 75 | 4.54 | Br 99% | 1.09 | 0.82 | 0.34 | 0.75 |
| 76 | 4.57 | Br 99% | 1.00 | 0.87 | 0.30 | 0.72 |
| 77 | 4.59 | Br 66% | 0.32 | −0.36 | 0.04 | 0.00 |
| 78 | 4.60 | Br 98% | 1.04 | 0.83 | 0.30 | 0.73 |
| 79 | 4.62 | Br 82% | 0.63 | 0.31 | 0.30 | 0.42 |
| 80 | 4.64 | Br 79% | 1.39 | 1.53 | 0.37 | 1.09 |
| 81 | 4.65 | Br 98% | 0.89 | 0.81 | 0.40 | 0.70 |
| 82 | 4.67 | Br 74% | 1.58 | 1.84 | 0.49 | 1.30 |
| 83 | 4.69 | Br 54% | 1.42 | 1.62 | 0.54 | 1.19 |
| 84 | 4.70 | Br 94% | 1.42 | 1.62 | 0.54 | 1.19 |
| 85 | 4.77 | Br 99% | 0.67 | 0.65 | 0.80 | 0.71 |
| 86 | 4.78 | Fe 51% | 2.06 | 2.57 | 0.46 | 1.70 |
| 87 | 4.89 | Fe 41% | 0.55 | 1.91 | 0.49 | 0.98 |
| 88 | 4.95 | Fe 42% | 1.69 | 0.55 | 0.53 | 0.92 |
| 89 | 4.98 | Co 72% | 0.32 | 1.98 | 0.53 | 0.94 |
| 90 | 5.05 | Co 72% | 1.65 | 0.35 | 0.53 | 0.84 |
| 91 | 5.20 | Br 44% | 0.56 | −0.90 | 0.15 | −0.06 |
| 92 | 5.29 | Br 45% | 0.26 | −0.39 | 0.24 | 0.04 |
| 93 | 5.34 | Co 41% | 0.49 | 2.05 | 0.51 | 1.01 |
| 94 | 5.44 | Co 45% | 2.04 | 0.28 | 0.45 | 0.92 |
| 95 | 5.51 | Co 40% | 0.17 | 2.31 | 0.42 | 0.97 |
| 96 | 5.56 | Br 33% | 0.19 | 0.09 | 0.24 | 0.17 |
| 97 | 5.59 | Co 65% | 0.43 | 1.97 | 0.36 | 0.92 |
| 98 | 5.63 | Co 42% | 2.28 | −0.13 | 0.39 | 0.84 |
| 99 | 5.65 | Co 60% | 0.52 | 1.89 | 0.52 | 0.97 |
| 100 | 5.69 | Co 64% | 2.04 | 0.11 | 0.40 | 0.85 |
| 101 | 5.70 | Co 63% | 1.88 | 0.28 | 0.43 | 0.86 |
| 102 | 5.71 | Fe 54% | 0.38 | 1.99 | 0.47 | 0.95 |
| 103 | 5.74 | Fe 49% | 0.43 | 2.06 | 0.45 | 0.98 |
| 104 | 5.80 | Fe 53% | 1.21 | 0.70 | 0.32 | 0.74 |
| 105 | 5.81 | Br 39% | 1.21 | 0.70 | 0.32 | 0.74 |
| 106 | 5.86 | Fe 51% | 2.05 | 0.23 | 0.48 | 0.92 |
| 107 | 5.96 | Br 41% | 0.37 | 0.72 | 0.52 | 0.54 |
| 108 | 6.10 | Br 59% | 0.59 | 0.54 | 0.53 | 0.56 |
| 109 | 6.48 | Zn 49% | 0.29 | 0.85 | 0.47 | 0.53 |
| 110 | 6.53 | Co 45% | 1.21 | 1.01 | 0.01 | 0.74 |
| 111 | 6.79 | Co 37% | 1.27 | 1.07 | 0.02 | 0.79 |
| 112 | 6.94 | Zn 46% | 0.32 | 0.16 | 0.32 | 0.27 |
| 113 | 6.99 | Br 40% | 0.58 | 0.90 | 0.36 | 0.61 |
| 114 | 7.05 | Fe 36% | 1.10 | 1.07 | 0.15 | 0.77 |
| 115 | 7.52 | Zn 54% | 0.28 | 0.67 | 0.30 | 0.42 |
| 116 | 7.79 | Zn 46% | 0.50 | 0.47 | 0.28 | 0.42 |
| 117 | 8.14 | Zn 46% | 0.85 | 0.71 | 0.23 | 0.60 |
| 118 | 9.21 | Zn 46% | 0.46 | 0.45 | 0.25 | 0.39 |
| 119 | 9.47 | O 76% | 0.26 | 1.23 | 0.22 | 0.57 |
| 120 | 12.27 | O 87% | 1.28 | 1.12 | 0.24 | 0.88 |
| 121 | 13.75 | O 86% | 1.63 | 0.62 | 0.14 | 0.80 |
| 122 | 14.58 | O 86% | 0.81 | 0.42 | 0.21 | 0.48 |
| 123 | 15.84 | O 89% | 0.81 | 0.26 | 0.12 | 0.40 |
| 124 | 16.94 | O 92% | 1.48 | −0.15 | 0.12 | 0.49 |
| 125 | 18.64 | O 92% | 0.48 | −0.36 | 0.08 | 0.07 |
| 126 | 19.17 | O 88% | 0.79 | 0.17 | −0.01 | 0.32 |

Over the whole mesh, with the branches numbered by frequency at each wave vector:

| Branch | Range (THz) | Mean γ | Its standard deviation | Heat capacity at 300 K (k) | Mostly |
| --- | --- | --- | --- | --- | --- |
| 1 | 0.18 to 1.03 | −0.86 | 1.92 | 0.999 | Br 61% |
| 2 | 0.20 to 1.24 | 0.55 | 1.06 | 0.998 | Br 65% |
| 3 | 0.30 to 1.34 | 0.91 | 0.83 | 0.998 | Br 65% |
| 4 | 0.31 to 1.47 | 1.52 | 0.76 | 0.997 | Br 66% |
| 5 | 0.37 to 1.53 | 1.33 | 1.05 | 0.997 | Br 67% |
| 6 | 0.44 to 1.56 | 1.20 | 0.95 | 0.997 | Br 65% |
| 7 | 0.49 to 1.61 | 1.09 | 0.79 | 0.997 | Br 70% |
| 8 | 0.55 to 1.64 | 1.23 | 0.74 | 0.996 | Br 68% |
| 9 | 0.59 to 1.65 | 1.38 | 0.89 | 0.996 | Br 69% |
| 10 | 0.60 to 1.69 | 1.01 | 0.68 | 0.996 | Br 68% |
| 11 | 0.73 to 1.74 | 0.81 | 0.86 | 0.995 | Br 67% |
| 12 | 0.90 to 1.83 | 0.92 | 0.82 | 0.994 | Br 62% |
| 13 | 1.09 to 1.88 | 1.17 | 1.01 | 0.994 | Br 64% |
| 14 | 1.18 to 1.92 | 0.80 | 0.30 | 0.994 | Br 67% |
| 15 | 1.57 to 2.02 | 0.61 | 0.49 | 0.993 | Br 65% |
| 16 | 1.79 to 2.03 | 0.64 | 0.35 | 0.993 | Br 65% |
| 17 | 1.85 to 2.08 | 0.72 | 0.28 | 0.992 | Br 61% |
| 18 | 1.87 to 2.15 | 0.72 | 0.24 | 0.992 | Br 61% |
| 19 | 1.88 to 2.16 | 0.74 | 0.26 | 0.991 | Br 63% |
| 20 | 1.91 to 2.24 | 0.80 | 0.20 | 0.991 | Br 64% |
| 21 | 1.97 to 2.29 | 0.75 | 0.20 | 0.990 | Br 62% |
| 22 | 1.98 to 2.32 | 0.68 | 0.25 | 0.990 | Br 61% |
| 23 | 2.03 to 2.35 | 0.69 | 0.22 | 0.990 | Br 60% |
| 24 | 2.05 to 2.37 | 0.65 | 0.23 | 0.989 | Br 60% |
| 25 | 2.08 to 2.37 | 0.71 | 0.20 | 0.989 | Br 61% |
| 26 | 2.09 to 2.39 | 0.71 | 0.19 | 0.989 | Br 61% |
| 27 | 2.16 to 2.45 | 0.53 | 0.31 | 0.988 | Br 58% |
| 28 | 2.18 to 2.64 | 0.57 | 0.30 | 0.987 | Br 64% |
| 29 | 2.23 to 2.71 | 0.69 | 0.26 | 0.987 | Br 73% |
| 30 | 2.31 to 2.77 | 0.71 | 0.26 | 0.986 | Br 72% |
| 31 | 2.44 to 2.82 | 0.70 | 0.34 | 0.986 | Br 69% |
| 32 | 2.46 to 2.88 | 0.60 | 0.33 | 0.985 | Br 65% |
| 33 | 2.47 to 2.90 | 0.71 | 0.26 | 0.985 | Br 70% |
| 34 | 2.53 to 2.92 | 0.71 | 0.33 | 0.984 | Br 72% |
| 35 | 2.59 to 2.95 | 0.67 | 0.35 | 0.984 | Br 69% |
| 36 | 2.64 to 2.96 | 0.67 | 0.33 | 0.984 | Br 71% |
| 37 | 2.68 to 2.98 | 0.67 | 0.26 | 0.983 | Br 71% |
| 38 | 2.72 to 3.01 | 0.84 | 0.28 | 0.983 | Br 81% |
| 39 | 2.73 to 3.03 | 0.82 | 0.38 | 0.982 | Br 79% |
| 40 | 2.76 to 3.05 | 0.73 | 0.30 | 0.982 | Br 78% |
| 41 | 2.80 to 3.08 | 0.69 | 0.28 | 0.981 | Br 75% |
| 42 | 2.85 to 3.10 | 0.82 | 0.31 | 0.981 | Br 82% |
| 43 | 2.87 to 3.12 | 0.81 | 0.21 | 0.981 | Br 81% |
| 44 | 2.99 to 3.15 | 0.72 | 0.18 | 0.980 | Br 81% |
| 45 | 3.02 to 3.18 | 0.66 | 0.21 | 0.980 | Br 75% |
| 46 | 3.05 to 3.25 | 0.73 | 0.16 | 0.979 | Br 82% |
| 47 | 3.06 to 3.28 | 0.73 | 0.20 | 0.979 | Br 80% |
| 48 | 3.10 to 3.32 | 0.77 | 0.21 | 0.979 | Br 79% |
| 49 | 3.10 to 3.36 | 0.73 | 0.21 | 0.978 | Br 81% |
| 50 | 3.12 to 3.39 | 0.76 | 0.22 | 0.978 | Br 82% |
| 51 | 3.14 to 3.42 | 0.77 | 0.20 | 0.977 | Br 81% |
| 52 | 3.18 to 3.44 | 0.74 | 0.19 | 0.977 | Br 78% |
| 53 | 3.22 to 3.51 | 0.76 | 0.19 | 0.976 | Br 78% |
| 54 | 3.31 to 3.61 | 0.76 | 0.18 | 0.976 | Br 72% |
| 55 | 3.33 to 3.68 | 0.69 | 0.22 | 0.974 | Br 71% |
| 56 | 3.35 to 3.77 | 0.70 | 0.19 | 0.974 | Br 72% |
| 57 | 3.38 to 3.87 | 0.77 | 0.19 | 0.973 | Br 76% |
| 58 | 3.42 to 3.96 | 0.75 | 0.16 | 0.972 | Br 74% |
| 59 | 3.50 to 3.98 | 0.66 | 0.15 | 0.972 | Br 73% |
| 60 | 3.56 to 4.02 | 0.70 | 0.14 | 0.971 | Br 76% |
| 61 | 3.56 to 4.05 | 0.73 | 0.10 | 0.971 | Br 81% |
| 62 | 3.59 to 4.07 | 0.72 | 0.09 | 0.970 | Br 81% |
| 63 | 3.61 to 4.11 | 0.73 | 0.08 | 0.970 | Br 83% |
| 64 | 3.62 to 4.12 | 0.71 | 0.07 | 0.969 | Br 83% |
| 65 | 3.69 to 4.13 | 0.70 | 0.08 | 0.969 | Br 80% |
| 66 | 3.71 to 4.18 | 0.74 | 0.12 | 0.968 | Br 73% |
| 67 | 3.89 to 4.31 | 0.63 | 0.32 | 0.964 | Br 44% |
| 68 | 4.13 to 4.38 | 1.10 | 0.31 | 0.962 | Br 61% |
| 69 | 4.25 to 4.50 | 1.07 | 0.22 | 0.960 | Br 62% |
| 70 | 4.28 to 4.55 | 0.82 | 0.26 | 0.958 | Br 74% |
| 71 | 4.38 to 4.57 | 0.62 | 0.11 | 0.957 | Br 87% |
| 72 | 4.49 to 4.60 | 0.63 | 0.25 | 0.957 | Br 81% |
| 73 | 4.52 to 4.62 | 0.68 | 0.12 | 0.956 | Br 94% |
| 74 | 4.54 to 4.65 | 0.69 | 0.23 | 0.956 | Br 89% |
| 75 | 4.55 to 4.67 | 0.69 | 0.09 | 0.955 | Br 95% |
| 76 | 4.58 to 4.70 | 0.74 | 0.16 | 0.955 | Br 90% |
| 77 | 4.59 to 4.74 | 0.72 | 0.24 | 0.955 | Br 86% |
| 78 | 4.61 to 4.77 | 0.77 | 0.27 | 0.954 | Br 88% |
| 79 | 4.61 to 4.82 | 0.86 | 0.32 | 0.954 | Br 84% |
| 80 | 4.64 to 4.83 | 0.80 | 0.29 | 0.953 | Br 84% |
| 81 | 4.66 to 4.87 | 1.02 | 0.39 | 0.953 | Br 73% |
| 82 | 4.67 to 4.89 | 1.15 | 0.41 | 0.952 | Br 64% |
| 83 | 4.70 to 4.92 | 1.12 | 0.42 | 0.951 | Br 53% |
| 84 | 4.70 to 4.93 | 1.21 | 0.35 | 0.951 | Br 51% |
| 85 | 4.76 to 4.96 | 1.06 | 0.36 | 0.950 | Br 46% |
| 86 | 4.79 to 4.97 | 1.21 | 0.39 | 0.950 | Br 47% |
| 87 | 4.89 to 5.00 | 1.02 | 0.46 | 0.949 | Br 41% |
| 88 | 4.94 to 5.04 | 1.06 | 0.46 | 0.948 | Br 43% |
| 89 | 4.95 to 5.20 | 0.54 | 0.58 | 0.947 | Br 43% |
| 90 | 4.98 to 5.29 | 0.85 | 0.40 | 0.946 | Br 42% |
| 91 | 4.98 to 5.31 | 0.82 | 0.45 | 0.945 | Br 43% |
| 92 | 5.01 to 5.37 | 0.87 | 0.43 | 0.944 | Br 41% |
| 93 | 5.02 to 5.40 | 0.79 | 0.38 | 0.943 | Br 39% |
| 94 | 5.05 to 5.44 | 0.85 | 0.32 | 0.942 | Br 39% |
| 95 | 5.09 to 5.49 | 0.75 | 0.40 | 0.941 | Br 39% |
| 96 | 5.14 to 5.57 | 0.55 | 0.38 | 0.940 | Br 35% |
| 97 | 5.18 to 5.70 | 0.82 | 0.24 | 0.938 | Br 34% |
| 98 | 5.20 to 5.80 | 0.75 | 0.27 | 0.937 | Br 33% |
| 99 | 5.35 to 5.93 | 0.68 | 0.26 | 0.934 | Br 33% |
| 100 | 5.70 to 5.97 | 0.61 | 0.12 | 0.930 | Br 35% |
| 101 | 5.74 to 6.12 | 0.66 | 0.13 | 0.927 | Br 35% |
| 102 | 5.75 to 6.24 | 0.64 | 0.10 | 0.925 | Br 35% |
| 103 | 5.76 to 6.28 | 0.65 | 0.09 | 0.924 | Co 34% |
| 104 | 5.81 to 6.36 | 0.65 | 0.07 | 0.923 | Co 41% |
| 105 | 5.82 to 6.39 | 0.65 | 0.09 | 0.922 | Co 34% |
| 106 | 5.87 to 6.42 | 0.66 | 0.09 | 0.921 | Co 32% |
| 107 | 5.96 to 6.46 | 0.63 | 0.06 | 0.920 | Co 32% |
| 108 | 6.10 to 6.49 | 0.63 | 0.06 | 0.919 | Co 31% |
| 109 | 6.20 to 6.55 | 0.66 | 0.09 | 0.917 | Co 38% |
| 110 | 6.29 to 6.57 | 0.64 | 0.09 | 0.916 | Fe 35% |
| 111 | 6.36 to 6.75 | 0.64 | 0.10 | 0.914 | Fe 38% |
| 112 | 6.49 to 6.94 | 0.56 | 0.11 | 0.911 | Fe 33% |
| 113 | 6.62 to 6.99 | 0.51 | 0.09 | 0.907 | Zn 44% |
| 114 | 6.93 to 7.31 | 0.44 | 0.10 | 0.900 | Zn 36% |
| 115 | 7.45 to 7.71 | 0.39 | 0.02 | 0.886 | Zn 51% |
| 116 | 7.64 to 7.83 | 0.42 | 0.02 | 0.882 | Zn 55% |
| 117 | 7.91 to 8.14 | 0.57 | 0.03 | 0.873 | Zn 41% |
| 118 | 9.01 to 9.25 | 0.50 | 0.04 | 0.839 | Zn 45% |
| 119 | 9.47 to 9.67 | 0.53 | 0.04 | 0.825 | O 73% |
| 120 | 12.20 to 12.33 | 0.87 | 0.01 | 0.734 | O 88% |
| 121 | 13.76 to 14.19 | 0.77 | 0.03 | 0.670 | O 87% |
| 122 | 14.58 to 15.22 | 0.39 | 0.05 | 0.633 | O 90% |
| 123 | 15.66 to 15.96 | 0.44 | 0.01 | 0.602 | O 90% |
| 124 | 16.90 to 17.52 | 0.51 | 0.02 | 0.552 | O 91% |
| 125 | 18.56 to 18.74 | 0.04 | 0.05 | 0.500 | O 91% |
| 126 | 18.80 to 19.16 | 0.27 | 0.06 | 0.492 | O 87% |

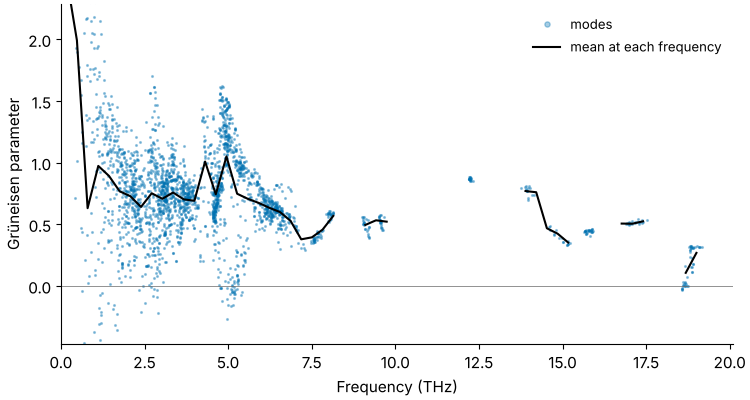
The volume Grüneisen parameters of 2,500 modes of S533 picked at random from the mesh, of which 37 lie outside the plot. A positive one softens as the crystal swells. Modes with a negative one hold 2.8% of the heat capacity at 300 K.

#### Expansion to first order

Warming at a fixed cell builds up a thermal pressure, positive in compression, whose slope with temperature is Σ c·γᵢ/V over the modes, where c is a mode's heat capacity. Letting the cell yield turns that into α = S·Σ c·γ/V. At 300 K, Cv = 2.8238 k per atom and V = 23.852 Å³ per atom, so Cv/V = 1.6345 MPa/K.

| Direction | γ, weighted by heat capacity | Thermal pressure's slope (MPa/K) | α (10⁻⁶/K) |
| --- | --- | --- | --- |
| xx | 0.919 | 1.502 | 15.12 |
| yy | 0.783 | 1.280 | 10.76 |
| zz | 0.540 | 0.883 | 26.91 |
| yz | 0.076 | 0.124 | 19.78 |
| xz | −0.006 | −0.010 | −1.52 |
| xy | 0.029 | 0.047 | 0.29 |

The first three add up to a volume coefficient of 52.8×10⁻⁶/K, and the shears are engineering strains. The tensor's principal values are 6.0, 15.1, 31.6×10⁻⁶/K. Zero-point motion alone swells the static cell by 0.49% in volume. The heat capacity at constant pressure adds T·V·α·C·α, which is 0.0325 k per atom at 300 K.

| T (K) | γ = αBV/Cv | α along a (10⁻⁶/K) | along b | along c | α volume | Volume over the static one (%) | Cp (J/(K mol of atoms)) |
| --- | --- | --- | --- | --- | --- | --- | --- |
| 30 | 0.903 | 3.24 | 0.25 | 11.20 | 14.68 | 0.512 | 4.565 |
| 40 | 0.803 | 4.85 | 1.79 | 14.04 | 20.62 | 0.530 | 7.216 |
| 50 | 0.752 | 6.37 | 3.36 | 16.31 | 25.96 | 0.553 | 9.693 |
| 75 | 0.697 | 9.32 | 6.48 | 20.09 | 35.83 | 0.631 | 14.467 |
| 100 | 0.673 | 11.17 | 8.42 | 22.19 | 41.78 | 0.729 | 17.471 |
| 125 | 0.660 | 12.34 | 9.62 | 23.43 | 45.42 | 0.838 | 19.384 |
| 150 | 0.652 | 13.15 | 10.40 | 24.19 | 47.77 | 0.955 | 20.670 |
| 200 | 0.642 | 14.15 | 11.30 | 25.03 | 50.49 | 1.201 | 22.252 |
| 250 | 0.635 | 14.75 | 11.77 | 25.46 | 51.94 | 1.458 | 23.165 |
| 300 | 0.631 | 15.12 | 12.04 | 25.70 | 52.79 | 1.720 | 23.749 |
| 350 | 0.628 | 15.38 | 12.22 | 25.84 | 53.33 | 1.985 | 24.149 |
| 400 | 0.626 | 15.55 | 12.34 | 25.94 | 53.70 | 2.253 | 24.440 |
| 450 | 0.625 | 15.68 | 12.42 | 26.01 | 53.96 | 2.522 | 24.663 |
| 500 | 0.624 | 15.78 | 12.48 | 26.06 | 54.15 | 2.792 | 24.840 |
| 600 | 0.622 | 15.91 | 12.56 | 26.12 | 54.40 | 3.335 | 25.111 |
| 700 | 0.621 | 15.99 | 12.60 | 26.16 | 54.55 | 3.880 | 25.317 |
| 800 | 0.621 | 16.04 | 12.63 | 26.18 | 54.65 | 4.426 | 25.487 |
| 900 | 0.620 | 16.08 | 12.66 | 26.20 | 54.72 | 4.973 | 25.635 |

Under 30 K the mesh is too coarse for the few modes that count. By 1000 K the strain from warming has passed 1.7% in the mean or 3% in one direction, and a theory of first order gives no value.

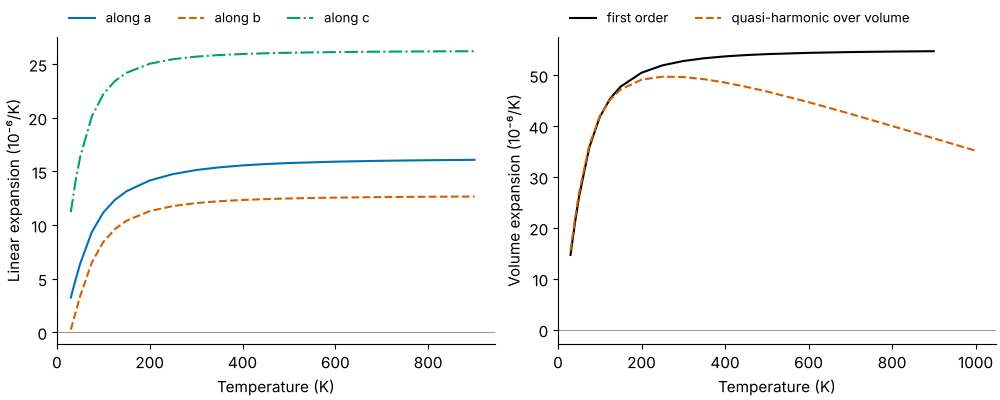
The coefficients of thermal expansion of S533, along the conventional cell's axes to first order (left) and of its volume (right). The first-order curves end before the strain from warming passes 1.7% in the mean or 3% in one direction. The quasi-harmonic curve ends where its least free energy leaves the volumes in the fit, or at 1,000 K.

#### The quasi-harmonic approximation over volume

At each of these volumes the cell's shape and the atoms were relaxed in the static potential, and the phonons were calculated again. Energies are in meV per atom, the static one being measured from the static minimum.

| Change (%) | Volume (Å³/atom) | Static energy | Static pressure (GPa) | Lowest mode (THz) | Mean (THz) | Phonons' free energy at 0 K | 300 K | 600 K | 900 K | In the fit |
| --- | --- | --- | --- | --- | --- | --- | --- | --- | --- | --- |
| −3.5 | 23.017 | 2.04 | 0.835 | 0.19 | 4.696 | 29.13 | −34.67 | −180.82 | −366.71 | yes |
| −2.0 | 23.375 | 0.63 | 0.440 | 0.18 | 4.653 | 28.86 | −35.60 | −182.64 | −369.41 | yes |
| −1.0 | 23.613 | 0.15 | 0.208 | 0.18 | 4.626 | 28.70 | −36.18 | −183.76 | −371.08 | yes |
| 0.0 | 23.852 | 0.00 | 0.000 | 0.18 | 4.602 | 28.55 | −36.69 | −184.75 | −372.56 | yes |
| 1.0 | 24.090 | 0.14 | −0.182 | 0.18 | 4.580 | 28.41 | −37.16 | −185.67 | −373.93 | yes |
| 2.0 | 24.329 | 0.53 | −0.340 | 0.17 | 4.561 | 28.29 | −37.60 | −186.52 | −375.20 | yes |
| 3.5 | 24.687 | 1.51 | −0.531 | 0.15 | 4.536 | 28.14 | −38.19 | −187.67 | −376.92 | yes |
| 5.0 | 25.045 | 2.86 | −0.672 | 0.13 | 4.517 | 28.02 | −38.70 | −188.66 | −378.40 | yes |
| 7.0 | 25.522 | 5.06 | −0.787 | 0.09 | 4.500 | 27.92 | −39.18 | −189.60 | −379.78 | yes |
| 9.5 | 26.118 | 6.75 | −0.190 | 0.02i | 4.573 | 28.37 | −37.52 | −186.35 | −374.95 | no |

Modes that are imaginary or under 0.1 THz are left out of the sums, and take their entropy with them. So the fit uses the longest run of volumes round the static one in which a real lowest mode keeps a third of its frequency, the share that is left out changes by under 0.05%, the cell relaxed, and the results lie on smooth curves.

The static energy is fitted by a third-order Birch–Murnaghan curve, which gives the calculated pressures within 0.02 GPa, and the phonons' free energy by a parabola, which misses it at 300 K by at most 0.016 meV per atom. Their sum F is least at the equilibrium volume. There B = V·∂²F/∂V², α = (∂s/∂V)/B with s the entropy, and Cp = Cv + T·V·B·α².

| T (K) | Volume (Å³/atom) | B (GPa) | α volume (10⁻⁶/K) | The same to first order | Cp (J/(K mol of atoms)) |
| --- | --- | --- | --- | --- | --- |
| 0 | 23.9632 | 19.1 | 0.0 | 0.0 | 0.000 |
| 50 | 23.9776 | 19.0 | 26.7 | 26.0 | 9.727 |
| 75 | 23.9970 | 18.9 | 36.3 | 35.8 | 14.501 |
| 100 | 24.0208 | 18.8 | 41.9 | 41.8 | 17.498 |
| 125 | 24.0470 | 18.7 | 45.2 | 45.4 | 19.402 |
| 150 | 24.0746 | 18.6 | 47.2 | 47.8 | 20.679 |
| 200 | 24.1328 | 18.4 | 49.1 | 50.5 | 22.241 |
| 250 | 24.1929 | 18.2 | 49.7 | 51.9 | 23.132 |
| 300 | 24.2530 | 18.1 | 49.6 | 52.8 | 23.691 |
| 350 | 24.3131 | 18.0 | 49.2 | 53.3 | 24.064 |
| 400 | 24.3726 | 17.9 | 48.6 | 53.7 | 24.326 |
| 450 | 24.4315 | 17.8 | 47.7 | 54.0 | 24.517 |
| 500 | 24.4891 | 17.8 | 46.8 | 54.1 | 24.661 |
| 600 | 24.6012 | 17.7 | 44.7 | 54.4 | 24.856 |
| 700 | 24.7089 | 17.8 | 42.4 | 54.5 | 24.978 |
| 800 | 24.8109 | 17.9 | 40.0 | 54.7 | 25.056 |
| 900 | 24.9073 | 18.1 | 37.6 | 54.7 | 25.106 |
| 1000 | 24.9981 | 18.4 | 35.2 | none | 25.137 |

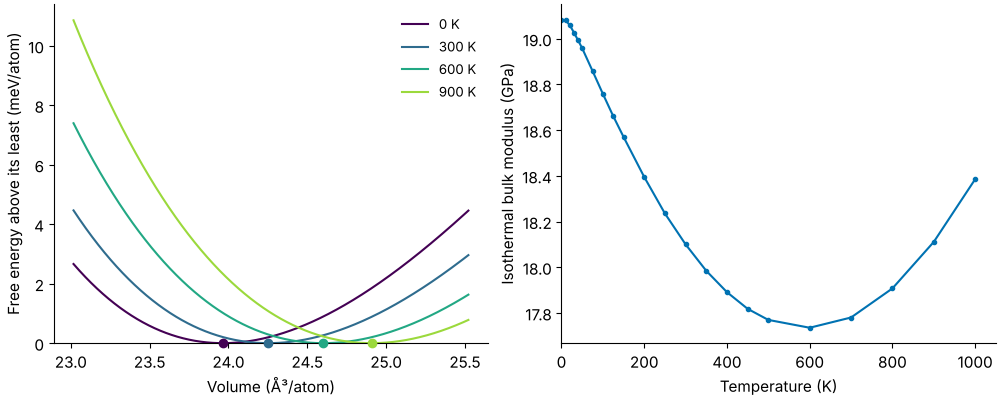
The fitted quasi-harmonic free energy of S533 against volume, each curve measured from its own lowest value, with a dot on each minimum that lies inside the range (left). The bulk modulus is the curvature at the minimum (right).

#### Error bars

The first-order calculation was repeated with a supercell of 798 atoms, a mesh of 10×10×2 and strains of ±1.0%. Its lowest mode is 0.20 THz. At 300 K the two runs give the following.

| Run | α along a (10⁻⁶/K) | along b | along c | α volume | γ = αBV/Cv | Static B (GPa) | Cp (J/(K mol of atoms)) | Entropy (J/(K mol of atoms)) |
| --- | --- | --- | --- | --- | --- | --- | --- | --- |
| Main | 15.12 | 12.04 | 25.70 | 52.79 | 0.63 | 19.54 | 23.75 | 38.37 |
| Repeated | 14.35 | 12.78 | 24.77 | 52.73 | 0.63 | 19.54 | 23.75 | 38.37 |

The fit over volume was repeated without an outer volume.

| Fit | B (GPa) | α volume (10⁻⁶/K) |
| --- | --- | --- |
| All volumes | 18.10 | 49.65 |
| Without the smallest | 18.21 | 49.30 |
| Without the largest | 18.18 | 49.59 |

| Value | Source | Arithmetic | Change |
| --- | --- | --- | --- |
| Volume expansion, first order (10⁻⁶/K) | supercell, mesh and strain | 52.73 − 52.79 | −0.06 |
| Volume expansion, first order (10⁻⁶/K) | the two theories | 49.65 − 52.79 | −3.14 |
| Volume expansion, quasi-harmonic over volume (10⁻⁶/K) | the two theories | 52.79 − 49.65 | 3.14 |
| Volume expansion, quasi-harmonic over volume (10⁻⁶/K) | the fit's range | 49.30 − 49.65 | −0.35 |
| Grüneisen parameter, αBV/Cv | supercell, mesh and strain | 0.63 − 0.63 | 0.00 |
| Grüneisen parameter, αBV/Cv | the two theories | −3.14 × 0.0120, which is BV/Cv in 10⁶ K | −0.04 |
| Cp (J/(K mol of atoms)) | supercell, mesh and strain | 23.75 − 23.75 | 0.00 |
| Cp (J/(K mol of atoms)) | the expansion's bar | 2 × 3.14/52.79 × 0.27, which is Cp − Cv | 0.03 |
| Vibrational entropy (J/(K mol of atoms)) | supercell, mesh and strain | 38.37 − 38.37 | 0.00 |
| Static bulk modulus (GPa) | supercell, mesh and strain | 19.54 − 19.54 | 0.00 |
| Bulk modulus, quasi-harmonic over volume (GPa) | the fit's range | 18.21 − 18.10 | 0.11 |

A value's bar is the root of the sum of the squares of its changes, and at least one in the last place that is printed.

### The polymorph's values

| At 300 K | Value | Error bar | The bar covers |
| --- | --- | --- | --- |
| Volume expansion, first order (10⁻⁶/K) | 52.8 | ±3.1 | supercell, mesh and strain; the two theories |
| Volume expansion, quasi-harmonic over volume (10⁻⁶/K) | 49.6 | ±3.2 | the two theories; the fit's range |
| Grüneisen parameter, αBV/Cv | 0.63 | ±0.04 | supercell, mesh and strain; the two theories |
| Cp (J/(K mol of atoms)) | 23.75 | ±0.03 | supercell, mesh and strain; the expansion's bar |
| Vibrational entropy (J/(K mol of atoms)) | 38.37 | ±0.01 | supercell, mesh and strain |
| Static bulk modulus (GPa) | 19.5 | ±0.1 | supercell, mesh and strain |
| Bulk modulus, quasi-harmonic over volume (GPa) | 18.1 | ±0.1 | the fit's range |
| Cp (J/(g K)) | 0.348 | ±0.001 | supercell, mesh and strain; the expansion's bar |
| Debye temperature of the hot limit, from the mean square frequency (K) | 352 | not calculated | nothing |

The linear expansion of S533 at 300 K, to first order and in 10⁻⁶/K, is:

| Run | Along a | Along b | Along c | Least principal value | Middle | Greatest |
| --- | --- | --- | --- | --- | --- | --- |
| Main | 15.1 | 12.0 | 25.7 | 6.0 | 15.1 | 31.6 |
| Repeated with other settings | 14.4 | 12.8 | 24.8 | 7.5 | 14.4 | 30.9 |

As a test, six supercells were drawn from the harmonic phonons' own distribution of displacements, with zero-point motion. This is the rms force that the harmonic constants miss in them, as a share of the whole, at the first of 100, 300 and 600 K where it passes 40%. The test's supercell is smaller than the phonons', and has harmonic constants of its own. A large share need not shift an element's mean frequency much.

| T (K) | All atoms of S533 | O | Fe | Co | Zn | Br |
| --- | --- | --- | --- | --- | --- | --- |
| 600 | 43% | 40% | 50% | 42% | 44% | 41% |

No bar covers anharmonicity beyond the quasi-harmonic level or the functional's error. For these phonons DFT's structure of S533 was relaxed afresh in the learned potential, which changed it by 0.4% in volume and up to 0.60 Å in an atom's place. The phonons are those of the result, which can differ from the search's structure too. The potential has no spins, so magnetic order, its heat capacity and its coupling to the lattice are left out. In S533 43% of the rms force at 600 K isn't harmonic, so its values at that temperature and above are rough. No separate long-range electric term is added to the phonons, so the splitting of longitudinal from transverse optical modes is missing at Γ and rough near it. Values above room temperature assume that the phase survives.

The quasi-harmonic bulk modulus rises on warming here, which is suspect. The scan over volume keeps the shape of least static energy at each volume, and not that of least free energy. In another structure, where that was tested by freeing all six strains, it had left the expansion above 300 K too low. So the quasi-harmonic values are rough, most of all when hot.

## Inelastic neutron scattering of polymorph S533

The phonons here are calculated in the learned interatomic potential that was used for the structure search.

A neutron that creates a phonon loses that phonon's energy, so the scattering at each momentum transfer Q maps the spectrum. For one mode of angular frequency ω and eigenvector e, the strength is |Σ b·exp(−Q·U·Q/2)·(Q·e)/√m|²·(n + 1)·ħ/(2ω). Σ runs over the primitive cell's N atoms, b is the natural element's coherent scattering length in pymatgen's table, U the atom's mean square displacement, m its mass and n the mode's occupation. The dynamical matrix is taken at Q with the atoms' positions in its phases, so e already holds the phase factor through which the atoms interfere. S(Q, E) is the sum of the strengths in an energy bin, averaged over the directions of Q, and divided by N and by the bin's width. Modes under 0.1 THz are left out.

### Polymorph S533

The phonons are the learned potential's, from a supercell of 1638 atoms. In each of 40 shells of Q, 0.25 1/Å thick, 100 vectors were drawn at random. The table gives S(Q, E) in thousandths of fm² per meV and atom, averaged over ranges of Q in 1/Å. Empty rows are skipped. Below the optical modes the scattering comes from few of the vectors, and is the least sure. Warming fills the low modes, but its thermal factor also weakens every one-phonon line, so the warm spectrum can lie under the cold one at high energies.

| Energy (meV) | 20 K, Q 0 to 2 | 20 K, Q 2 to 4 | 20 K, Q 4 to 6 | 20 K, Q 6 to 8 | 20 K, Q 8 to 10 | 300 K, Q 2 to 10 |
| --- | --- | --- | --- | --- | --- | --- |
| 0.0 to 2.1 | 1.2 | 30.5 | 66.2 | 112.3 | 134.6 | 456.6 |
| 2.1 to 4.1 | 4.0 | 60.6 | 126.1 | 222.6 | 337.3 | 611.4 |
| 4.1 to 6.2 | 4.8 | 62.8 | 147.4 | 262.7 | 382.1 | 504.7 |
| 6.2 to 8.2 | 4.4 | 64.6 | 141.4 | 249.9 | 374.2 | 374.2 |
| 8.2 to 10.3 | 4.2 | 65.6 | 151.3 | 273.3 | 431.1 | 348.7 |
| 10.3 to 12.4 | 4.7 | 52.7 | 125.1 | 229.7 | 358.0 | 254.9 |
| 12.4 to 14.4 | 4.8 | 50.8 | 132.5 | 230.0 | 346.5 | 233.7 |
| 14.4 to 16.5 | 3.5 | 30.5 | 80.0 | 152.9 | 214.7 | 129.9 |
| 16.5 to 18.5 | 2.1 | 11.1 | 28.6 | 54.4 | 80.8 | 41.8 |
| 18.5 to 20.6 | 7.6 | 35.7 | 101.2 | 193.3 | 287.4 | 142.5 |
| 20.6 to 22.7 | 4.5 | 19.4 | 55.0 | 105.2 | 153.2 | 68.4 |
| 22.7 to 24.7 | 2.2 | 9.7 | 26.2 | 47.8 | 74.1 | 30.8 |
| 24.7 to 26.8 | 3.4 | 14.5 | 42.2 | 79.6 | 116.8 | 48.1 |
| 26.8 to 28.8 | 1.5 | 6.6 | 19.8 | 39.0 | 55.0 | 21.5 |
| 28.8 to 30.9 | 0.3 | 1.8 | 4.7 | 9.2 | 13.2 | 4.7 |
| 30.9 to 33.0 | 0.8 | 3.3 | 9.6 | 18.2 | 25.0 | 9.0 |
| 33.0 to 35.0 | 0.4 | 1.7 | 4.8 | 9.5 | 13.1 | 4.7 |
| 37.1 to 39.1 | 0.4 | 2.3 | 5.7 | 10.6 | 15.6 | 5.2 |
| 39.1 to 41.2 | 0.5 | 3.3 | 8.5 | 13.5 | 20.5 | 7.5 |
| 49.5 to 51.5 | 0.4 | 2.9 | 7.3 | 12.3 | 20.5 | 6.8 |
| 55.6 to 57.7 | 0.1 | 0.9 | 2.2 | 4.0 | 7.1 | 2.2 |
| 57.7 to 59.8 | 0.3 | 1.7 | 4.4 | 7.1 | 10.0 | 3.8 |
| 59.8 to 61.8 | 0.1 | 1.0 | 2.6 | 3.7 | 7.4 | 2.3 |
| 61.8 to 63.9 | 0.2 | 1.1 | 3.6 | 6.2 | 8.3 | 2.9 |
| 63.9 to 65.9 | 0.3 | 2.2 | 5.4 | 10.0 | 14.7 | 4.8 |
| 65.9 to 68.0 | 0.0 | 0.1 | 0.2 | 0.3 | 0.8 | 0.2 |
| 68.0 to 70.1 | 0.1 | 0.2 | 0.8 | 1.3 | 1.7 | 0.6 |
| 70.1 to 72.1 | 0.3 | 1.5 | 4.5 | 6.8 | 10.2 | 3.7 |
| 72.1 to 74.2 | 0.0 | 0.2 | 0.7 | 0.8 | 1.9 | 0.6 |
| 76.2 to 78.3 | 0.6 | 3.2 | 8.6 | 14.4 | 22.5 | 6.4 |
| 78.3 to 80.4 | 0.1 | 0.4 | 1.1 | 1.7 | 2.7 | 0.8 |

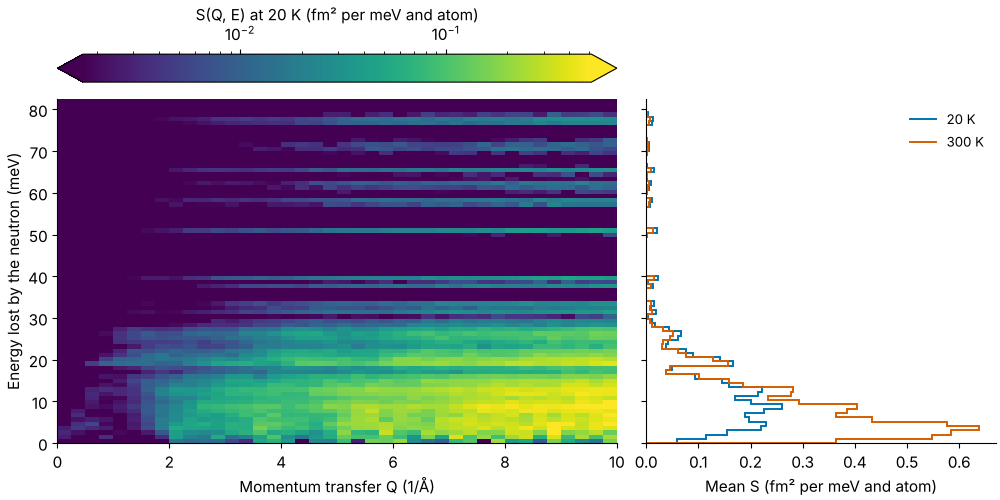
The coherent one-phonon scattering by a powder of S533 at 20 K (left, on a logarithmic scale), and its mean over Q from 2 to 10 1/Å at two temperatures (right). The speckle comes from sampling 100 vectors in each shell of Q.

These are the peaks of the mean spectrum at 20 K. A peak is a bin, 1.03 meV wide, that stands over three combined standard errors above the dip between it and any higher one. The search starts after the first bin that lies wholly above 0.1 THz, and at most the ten highest are listed.

| Energy (meV) | THz | S (fm² per meV and atom) | Standard error of S over ten batches of directions |
| --- | --- | --- | --- |
| 4.6 | 1.12 | 0.2300 | ±0.0104 |
| 8.8 | 2.12 | 0.2602 | ±0.0059 |
| 12.9 | 3.11 | 0.2210 | ±0.0034 |
| 19.1 | 4.61 | 0.1669 | ±0.0036 |
| 26.3 | 6.35 | 0.0665 | ±0.0014 |
| 31.4 | 7.60 | 0.0181 | ±0.0004 |
| 33.5 | 8.10 | 0.0145 | ±0.0005 |
| 39.7 | 9.59 | 0.0229 | ±0.0005 |
| 51.0 | 12.33 | 0.0204 | ±0.0005 |
| 65.4 | 15.82 | 0.0143 | ±0.0003 |

### Limits

As a test, six supercells were drawn from the harmonic phonons' own distribution of displacements, with zero-point motion. This is the rms force that the harmonic constants miss in them, as a share of the whole, at the first of 100, 300 and 600 K where it passes 40%. The test's supercell is smaller than the phonons', and has harmonic constants of its own. A large share need not shift an element's mean frequency much.

| T (K) | All atoms of S533 | O | Fe | Co | Zn | Br |
| --- | --- | --- | --- | --- | --- | --- |
| 600 | 43% | 40% | 50% | 42% | 44% | 41% |

The bars cover the sampling alone. Incoherent scattering, absorption, scattering by several phonons and the modes' widths are left out, as is which Q and E an instrument can reach. For these phonons DFT's structure of S533 was relaxed afresh in the learned potential, which changed it by 0.4% in volume and up to 0.60 Å in an atom's place. The phonons are those of the result, which can differ from the search's structure too. In S533 43% of the rms force at 600 K isn't harmonic, so its values at that temperature and above are rough. No separate long-range electric term is added to the phonons, so the splitting of longitudinal from transverse optical modes is missing at Γ and rough near it. The potential has no spins, and magnetic scattering is left out.

## Powder patterns and thermal motion of polymorph S533

DFT here is VASP in r²SCAN+rVV10.

The phonons here are calculated in the learned interatomic potential that was used for the structure search.

A powder pattern is how a laboratory would recognise the phase. The lines' places follow from the cell by Bragg's law, λ = 2d sin θ, and their strengths from the structure factor F = Σ f·exp(−2π² g·U·g)·exp(2πi g·r), summed over the atoms. Here g is the reciprocal vector of length 1/d, r an atom's place, U its tensor of mean square displacements, and f its scattering strength. For X-rays f starts at the atomic number and falls with sin θ/λ, and for neutrons it's a fixed length, which doesn't grow with the atomic number. Both come from standard tables for neutral, natural atoms. The wavelength is set to λ = 1.5406 Å (copper Kα₁) throughout.

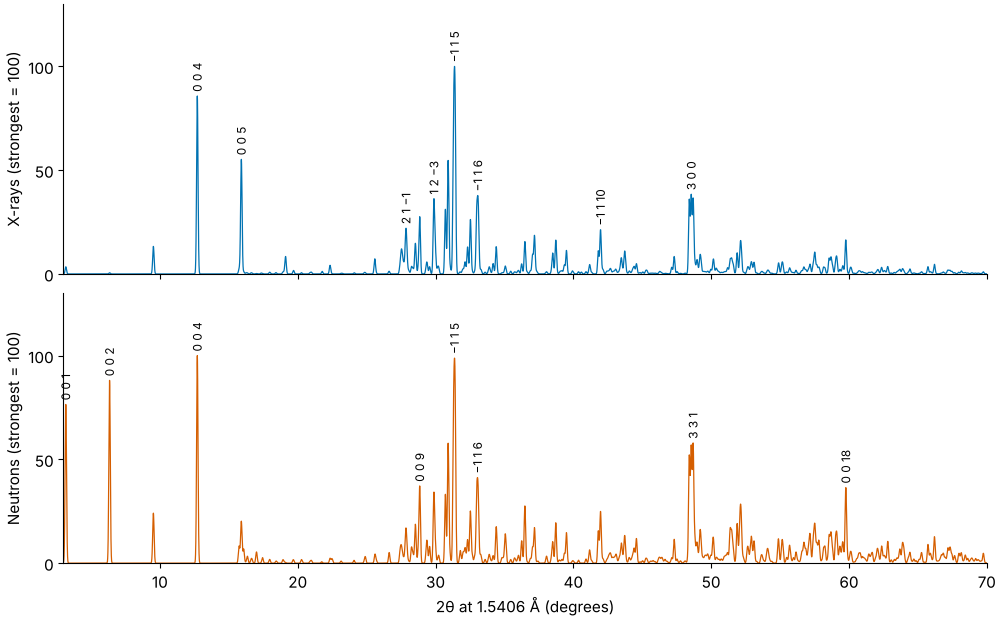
The calculated powder pattern of S533, for X-rays (top) and neutrons (bottom). Lines are given a full width of 0.12°, and some strong peaks are labelled, in the conventional cell of S533, by the reflection that adds the most at their top.

### Polymorph S533

DFT's static cell, in P1, has a = 6.438, b = 6.465 and c = 27.680 Å, with α = 85.5°, β = 87.8° and γ = 60.3°. The thermal strain comes from the learned potential's phonons in twelve strained cells. To first order it is the elastic compliance times Σ E·γ/V, where E is a mode's energy with its zero-point part, γ its Grüneisen tensor and V the volume. At 300 K that gives 0.52%, 0.40% and 0.81% along a, b and c. The cell then has a = 6.472, b = 6.491 and c = 27.902 Å, with α = 85.8°, β = 87.8° and γ = 60.3°, which is 1.7% larger in volume. The fractional coordinates are left as DFT's.

#### Thermal motion

An atom of mass m has U = Σ E·e·e*/(m·ω²), averaged over the mesh's wave vectors and summed over the branches, where E is a mode's energy with its zero-point part and e the atom's part of its eigenvector. These come from the learned potential's harmonic phonons, on a mesh of 12×12×2. A finite mesh misses a little of the longest waves' motion. At 300 K the distinct sites have the following, in Å², with B = 8π²U for the mean.

| Element and Wyckoff letter | x | y | z | Least U | Middle | Greatest | Mean U | B |
| --- | --- | --- | --- | --- | --- | --- | --- | --- |
| O a | 0.0661 | 0.6610 | 0.0105 | 0.0118 | 0.0162 | 0.0314 | 0.0198 | 1.57 |
| O a | 0.5721 | 0.1660 | 0.0109 | 0.0106 | 0.0149 | 0.0192 | 0.0149 | 1.18 |
| O a | 0.0296 | 0.1911 | 0.0119 | 0.0098 | 0.0127 | 0.0172 | 0.0132 | 1.04 |
| Fe a | 0.0879 | 0.9100 | 0.9776 | 0.0108 | 0.0190 | 0.0234 | 0.0177 | 1.40 |
| Fe a | 0.2076 | 0.1549 | 0.5101 | 0.0126 | 0.0131 | 0.0229 | 0.0162 | 1.28 |
| Fe a | 0.5405 | 0.0858 | 0.7333 | 0.0123 | 0.0131 | 0.0235 | 0.0163 | 1.29 |
| Fe a | 0.3480 | 0.0881 | 0.0377 | 0.0104 | 0.0192 | 0.0291 | 0.0195 | 1.54 |
| Fe a | 0.5433 | 0.4905 | 0.5101 | 0.0126 | 0.0131 | 0.0229 | 0.0162 | 1.28 |
| Co a | 0.2078 | 0.2288 | 0.2874 | 0.0118 | 0.0122 | 0.0228 | 0.0156 | 1.23 |
| Co a | 0.8744 | 0.8955 | 0.2873 | 0.0119 | 0.0123 | 0.0231 | 0.0158 | 1.24 |
| Co a | 0.8744 | 0.8237 | 0.5099 | 0.0123 | 0.0128 | 0.0226 | 0.0159 | 1.25 |
| Co a | 0.5412 | 0.5620 | 0.2880 | 0.0117 | 0.0121 | 0.0220 | 0.0153 | 1.21 |
| Co a | 0.2088 | 0.7502 | 0.7332 | 0.0121 | 0.0127 | 0.0229 | 0.0159 | 1.25 |
| Zn a | 0.8722 | 0.4223 | 0.7336 | 0.0148 | 0.0157 | 0.0304 | 0.0203 | 1.60 |
| Zn a | 0.7539 | 0.2363 | 0.0534 | 0.0139 | 0.0153 | 0.0187 | 0.0160 | 1.26 |
| Zn a | 0.9496 | 0.4990 | 0.9755 | 0.0113 | 0.0163 | 0.0219 | 0.0165 | 1.30 |
| Zn a | 0.5381 | 0.2887 | 0.9453 | 0.0148 | 0.0170 | 0.0388 | 0.0235 | 1.86 |
| Zn a | 0.1374 | 0.6263 | 0.0775 | 0.0142 | 0.0190 | 0.0273 | 0.0202 | 1.59 |
| Br a | 0.8734 | 0.4755 | 0.5632 | 0.0136 | 0.0139 | 0.0171 | 0.0149 | 1.18 |
| Br a | 0.8757 | 0.5449 | 0.3391 | 0.0129 | 0.0133 | 0.0170 | 0.0144 | 1.14 |
| Br a | 0.8763 | 0.1710 | 0.4567 | 0.0136 | 0.0139 | 0.0171 | 0.0149 | 1.17 |
| Br a | 0.8726 | 0.2480 | 0.2360 | 0.0133 | 0.0134 | 0.0174 | 0.0147 | 1.16 |
| Br a | 0.2212 | 0.2630 | 0.1197 | 0.0140 | 0.0216 | 0.0261 | 0.0206 | 1.63 |
| Br a | 0.8808 | 0.0349 | 0.8986 | 0.0170 | 0.0267 | 0.0382 | 0.0273 | 2.15 |
| Br a | 0.2112 | 0.0643 | 0.7862 | 0.0136 | 0.0143 | 0.0182 | 0.0154 | 1.21 |
| Br a | 0.8749 | 0.1016 | 0.6808 | 0.0135 | 0.0145 | 0.0179 | 0.0153 | 1.21 |
| Br a | 0.5446 | 0.1358 | 0.5632 | 0.0135 | 0.0141 | 0.0171 | 0.0149 | 1.18 |
| Br a | 0.5412 | 0.2110 | 0.3391 | 0.0129 | 0.0134 | 0.0171 | 0.0144 | 1.14 |
| Br a | 0.5449 | 0.8397 | 0.4568 | 0.0133 | 0.0141 | 0.0171 | 0.0149 | 1.17 |
| Br a | 0.5404 | 0.9117 | 0.2360 | 0.0130 | 0.0136 | 0.0172 | 0.0146 | 1.15 |
| Br a | 0.8742 | 0.9580 | 0.1234 | 0.0161 | 0.0171 | 0.0270 | 0.0201 | 1.59 |
| Br a | 0.5367 | 0.6848 | 0.9419 | 0.0149 | 0.0189 | 0.0341 | 0.0226 | 1.79 |
| Br a | 0.8768 | 0.7325 | 0.7861 | 0.0136 | 0.0147 | 0.0180 | 0.0154 | 1.22 |
| Br a | 0.5393 | 0.7676 | 0.6804 | 0.0136 | 0.0146 | 0.0175 | 0.0152 | 1.20 |
| Br a | 0.2048 | 0.8071 | 0.5631 | 0.0134 | 0.0142 | 0.0170 | 0.0149 | 1.17 |
| Br a | 0.2074 | 0.8785 | 0.3390 | 0.0129 | 0.0133 | 0.0171 | 0.0144 | 1.14 |
| Br a | 0.2063 | 0.5096 | 0.4569 | 0.0134 | 0.0141 | 0.0171 | 0.0149 | 1.17 |
| Br a | 0.2084 | 0.5794 | 0.2357 | 0.0131 | 0.0136 | 0.0176 | 0.0147 | 1.16 |
| Br a | 0.5277 | 0.6468 | 0.0818 | 0.0120 | 0.0176 | 0.0260 | 0.0185 | 1.46 |
| Br a | 0.1900 | 0.3724 | 0.9020 | 0.0147 | 0.0193 | 0.0390 | 0.0243 | 1.92 |
| Br a | 0.5368 | 0.4062 | 0.7868 | 0.0135 | 0.0146 | 0.0180 | 0.0154 | 1.21 |
| Br a | 0.2066 | 0.4404 | 0.6804 | 0.0140 | 0.0141 | 0.0178 | 0.0153 | 1.21 |

| T (K) | Mean U of O | Mean U of Fe | Mean U of Co | Mean U of Zn | Mean U of Br |
| --- | --- | --- | --- | --- | --- |
| 0 | 0.0036 | 0.0027 | 0.0025 | 0.0026 | 0.0023 |
| 100 | 0.0068 | 0.0063 | 0.0058 | 0.0069 | 0.0060 |
| 200 | 0.0112 | 0.0117 | 0.0106 | 0.0130 | 0.0113 |
| 300 | 0.0160 | 0.0172 | 0.0157 | 0.0193 | 0.0167 |
| 400 | 0.0209 | 0.0228 | 0.0208 | 0.0256 | 0.0222 |
| 600 | 0.0308 | 0.0340 | 0.0310 | 0.0383 | 0.0332 |
| 900 | 0.0459 | 0.0509 | 0.0464 | 0.0573 | 0.0498 |

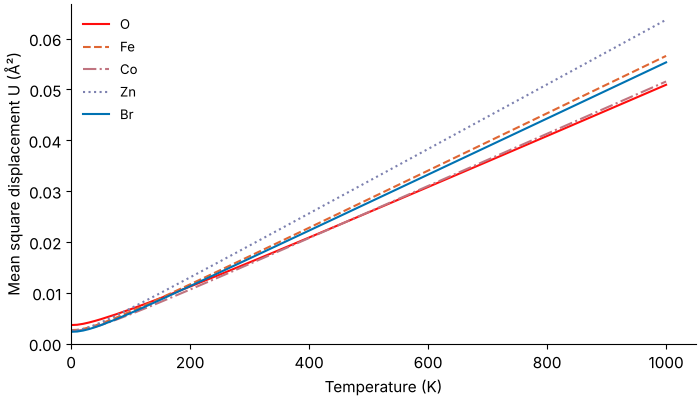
The harmonic mean square displacement along one direction in S533, averaged over directions and over each element's atoms. What remains at 0 K is zero-point motion.

#### The strongest X-ray line, worked through

For 0 0 4, d = 6.9570 Å, so 2θ = 12.71° and sin θ/λ = 0.0719 per Å. Each element's sum is over its atoms in the calculated cell of 42, and holds their phases and thermal factors.

| Element | f (electrons) | Sum, real part | Imaginary part |
| --- | --- | --- | --- |
| O | 7.59 | 2.862 | 0.820 |
| Fe | 24.67 | 4.241 | 0.370 |
| Co | 25.72 | 3.608 | 2.246 |
| Zn | 28.84 | 1.768 | −0.052 |
| Br | 33.60 | −0.333 | −0.036 |

Adding f times each sum gives |F| = 268.3 electrons. The line's strength is |F|² times the number of equivalent reflections, 2, times the Lorentz and polarisation factor (1 + cos²2θ)/(sin²θ·cos θ) = 160.2. Neutrons have the same form without the factor 1 + cos²2θ.

#### Lines

From 2θ = 3.1° to 70°, 403 distinct reflections reach 1% of the strongest for X-rays or for neutrons. These are the 150 strongest. Reflections that overlap are listed apart.

| h k l | d (Å) | 2θ (°) | Equivalents | X-ray F (electrons) | X-ray strength (strongest = 100) | Neutron F (fm) | Neutron strength (strongest = 100) |
| --- | --- | --- | --- | --- | --- | --- | --- |
| 0 0 1 | 27.8280 | 3.17 | 2 | 13.3 | 4.0 | 16.4 | 76.5 |
| 0 0 2 | 13.9140 | 6.35 | 2 | 10.8 | 0.7 | 35.1 | 88.1 |
| 0 0 3 | 9.2760 | 9.53 | 2 | 78.8 | 15.5 | 27.5 | 24.1 |
| 0 0 4 | 6.9570 | 12.71 | 2 | 268.3 | 100.0 | 74.6 | 100.0 |
| 0 1 0 | 5.6259 | 15.74 | 2 | 35.8 | 1.2 | 23.7 | 6.6 |
| 0 0 5 | 5.5656 | 15.91 | 2 | 264.2 | 61.4 | 38.6 | 17.1 |
| 1 0 −1 | 5.5062 | 16.08 | 2 | 32.6 | 0.9 | 20.7 | 4.8 |
| 1 0 −2 | 5.2062 | 17.02 | 2 | 13.5 | 0.1 | 20.1 | 4.1 |
| 0 0 6 | 4.6380 | 19.12 | 2 | 126.3 | 9.6 | 5.5 | 0.2 |
| 0 0 7 | 3.9754 | 22.35 | 2 | 105.1 | 4.8 | 19.5 | 2.3 |
| 0 0 8 | 3.4785 | 25.59 | 2 | 143.3 | 6.7 | 16.3 | 1.2 |
| 1 1 7 | 3.3434 | 26.64 | 2 | 34.5 | 0.4 | 29.3 | 3.6 |
| 1 0 7 | 3.2500 | 27.42 | 2 | 90.6 | 2.3 | 30.4 | 3.7 |
| 1 2 1 | 3.2421 | 27.49 | 2 | 122.5 | 4.2 | 24.3 | 2.3 |
| 1 2 0 | 3.2367 | 27.54 | 2 | 117.2 | 3.9 | 19.1 | 1.5 |
| 2 1 0 | 3.2336 | 27.56 | 2 | 141.2 | 5.6 | 27.8 | 3.1 |
| 2 1 1 | 3.2264 | 27.63 | 2 | 118.6 | 3.9 | 21.0 | 1.7 |
| 1 −1 1 | 3.2177 | 27.70 | 2 | 126.1 | 4.4 | 21.5 | 1.8 |
| 1 2 2 | 3.2043 | 27.82 | 2 | 217.0 | 13.0 | 49.3 | 9.5 |
| 2 1 −1 | 3.1978 | 27.88 | 2 | 239.6 | 15.8 | 49.8 | 9.6 |
| 0 1 −7 | 3.1561 | 28.25 | 2 | 120.7 | 3.9 | 43.7 | 7.2 |
| 1 2 3 | 3.1275 | 28.52 | 2 | 189.4 | 9.4 | 52.4 | 10.2 |
| 2 1 −2 | 3.1231 | 28.56 | 2 | 188.8 | 9.3 | 52.1 | 10.1 |
| −1 1 3 | 3.1022 | 28.75 | 2 | 106.9 | 2.9 | 38.4 | 5.4 |
| 0 0 9 | 3.0920 | 28.85 | 2 | 331.5 | 28.0 | 88.4 | 28.4 |
| 2 1 3 | 3.0909 | 28.86 | 2 | 120.4 | 3.7 | 46.7 | 7.9 |
| 1 −1 3 | 3.0370 | 29.39 | 2 | 143.7 | 5.1 | 50.3 | 8.9 |
| 1 2 4 | 3.0197 | 29.56 | 2 | 100.3 | 2.4 | 37.1 | 4.8 |
| 1 2 −3 | 2.9891 | 29.87 | 2 | 338.8 | 27.2 | 78.7 | 21.1 |
| −1 1 4 | 2.9855 | 29.90 | 2 | 266.8 | 16.8 | 65.8 | 14.7 |
| 2 1 4 | 2.9768 | 29.99 | 2 | 217.5 | 11.1 | 45.3 | 6.9 |
| 1 −1 4 | 2.9086 | 30.71 | 2 | 403.4 | 36.3 | 101.2 | 33.1 |
| 1 2 5 | 2.8907 | 30.91 | 2 | 409.3 | 36.8 | 101.8 | 33.1 |
| 2 1 −4 | 2.8898 | 30.92 | 2 | 349.3 | 26.8 | 87.6 | 24.5 |
| 0 1 −8 | 2.8802 | 31.02 | 2 | 140.7 | 4.3 | 39.9 | 5.0 |
| 1 2 −4 | 2.8563 | 31.29 | 2 | 488.7 | 51.2 | 118.1 | 43.6 |
| −1 1 5 | 2.8506 | 31.36 | 2 | 543.6 | 63.0 | 130.9 | 53.3 |
| 2 1 5 | 2.8443 | 31.43 | 2 | 593.0 | 74.6 | 142.8 | 63.2 |
| 1 −1 5 | 2.7673 | 32.32 | 2 | 271.7 | 14.7 | 60.3 | 10.7 |
| 2 1 −5 | 2.7500 | 32.53 | 2 | 340.3 | 22.8 | 78.6 | 18.0 |
| 1 2 6 | 2.7497 | 32.54 | 2 | 176.9 | 6.2 | 35.9 | 3.7 |
| 0 2 3 | 2.7392 | 32.66 | 2 | 81.8 | 1.3 | 35.9 | 3.7 |
| 1 2 −5 | 2.7135 | 32.98 | 2 | 388.5 | 28.8 | 95.7 | 25.9 |
| 1 0 9 | 2.7124 | 33.00 | 2 | 107.1 | 2.2 | 38.2 | 4.1 |
| −1 1 6 | 2.7065 | 33.07 | 2 | 361.9 | 24.9 | 88.8 | 22.2 |
| 1 0 −9 | 2.7058 | 33.08 | 2 | 116.5 | 2.6 | 40.5 | 4.6 |
| 2 1 6 | 2.7022 | 33.13 | 2 | 293.8 | 16.4 | 60.4 | 10.2 |
| 1 −1 6 | 2.6213 | 34.18 | 2 | 181.6 | 5.8 | 37.0 | 3.6 |
| 1 2 7 | 2.6043 | 34.41 | 2 | 247.4 | 10.7 | 59.4 | 9.2 |
| 2 0 −4 | 2.6031 | 34.43 | 2 | 86.3 | 1.3 | 43.0 | 4.8 |
| 0 1 10 | 2.5579 | 35.05 | 2 | 81.5 | 1.1 | 38.9 | 3.8 |
| 2 1 7 | 2.5576 | 35.06 | 2 | 98.1 | 1.6 | 43.2 | 4.7 |
| 0 2 −4 | 2.5536 | 35.11 | 2 | 82.3 | 1.1 | 40.8 | 4.2 |
| 1 −1 7 | 2.4763 | 36.25 | 2 | 188.9 | 5.6 | 64.1 | 9.8 |
| 2 1 −7 | 2.4622 | 36.46 | 2 | 179.8 | 5.0 | 59.8 | 8.4 |
| 1 2 8 | 2.4604 | 36.49 | 2 | 299.3 | 13.7 | 92.3 | 20.0 |
| 1 2 −7 | 2.4252 | 37.04 | 2 | 263.3 | 10.3 | 56.3 | 7.2 |
| −1 1 8 | 2.4170 | 37.17 | 2 | 281.4 | 11.7 | 61.6 | 8.6 |
| 2 1 8 | 2.4155 | 37.19 | 2 | 265.9 | 10.4 | 62.4 | 8.8 |
| 1 −1 8 | 2.3364 | 38.50 | 2 | 290.5 | 11.5 | 68.3 | 10.0 |
| 2 1 −8 | 2.3238 | 38.72 | 2 | 330.1 | 14.7 | 88.8 | 16.6 |
| 1 2 9 | 2.3216 | 38.76 | 2 | 195.8 | 5.1 | 40.6 | 3.5 |
| 1 2 −8 | 2.2881 | 39.35 | 2 | 190.0 | 4.7 | 46.9 | 4.5 |
| −1 1 9 | 2.2800 | 39.49 | 2 | 196.6 | 5.0 | 51.9 | 5.5 |
| 2 1 9 | 2.2794 | 39.50 | 2 | 253.5 | 8.3 | 67.4 | 9.2 |
| 1 2 10 | 2.1903 | 41.18 | 2 | 155.9 | 2.9 | 47.8 | 4.3 |
| 1 2 −9 | 2.1588 | 41.81 | 2 | 337.1 | 12.9 | 91.7 | 15.4 |
| 2 1 10 | 2.1509 | 41.97 | 2 | 311.7 | 10.9 | 77.2 | 10.9 |
| −1 1 10 | 2.1509 | 41.97 | 2 | 342.9 | 13.2 | 85.5 | 13.3 |
| 1 −1 10 | 2.0798 | 43.48 | 2 | 270.6 | 7.6 | 66.1 | 7.5 |
| 2 1 −10 | 2.0699 | 43.69 | 2 | 237.3 | 5.8 | 55.0 | 5.2 |
| 1 2 11 | 2.0674 | 43.75 | 2 | 279.7 | 8.0 | 69.8 | 8.3 |
| 1 2 −10 | 2.0382 | 44.41 | 2 | 172.9 | 3.0 | 57.3 | 5.4 |
| 2 1 11 | 2.0311 | 44.57 | 2 | 163.7 | 2.6 | 56.6 | 5.3 |
| −1 1 11 | 2.0306 | 44.59 | 2 | 153.5 | 2.3 | 52.0 | 4.4 |
| 2 1 12 | 1.9201 | 47.30 | 2 | 210.7 | 3.8 | 50.9 | 3.8 |
| −1 1 12 | 1.9193 | 47.33 | 2 | 263.6 | 6.0 | 68.3 | 6.9 |
| 0 3 1 | 1.8788 | 48.41 | 2 | 702.8 | 40.3 | 185.4 | 49.0 |
| 0 3 0 | 1.8753 | 48.51 | 2 | 169.4 | 2.3 | 54.0 | 4.1 |
| 3 0 0 | 1.8735 | 48.55 | 2 | 691.4 | 38.7 | 177.5 | 44.7 |
| 3 0 1 | 1.8696 | 48.66 | 2 | 151.9 | 1.9 | 59.8 | 5.1 |
| 3 0 −1 | 1.8689 | 48.68 | 2 | 160.4 | 2.1 | 58.0 | 4.8 |
| 3 3 1 | 1.8684 | 48.70 | 2 | 679.1 | 37.1 | 179.7 | 45.6 |
| 3 3 0 | 1.8645 | 48.80 | 2 | 190.0 | 2.9 | 62.6 | 5.5 |
| 3 3 2 | 1.8638 | 48.82 | 2 | 152.3 | 1.9 | 55.2 | 4.3 |
| 1 −1 12 | 1.8585 | 48.97 | 2 | 265.6 | 5.6 | 64.4 | 5.8 |
| 2 1 −12 | 1.8508 | 49.19 | 2 | 272.2 | 5.8 | 83.5 | 9.7 |
| 1 2 13 | 1.8483 | 49.26 | 2 | 255.8 | 5.1 | 66.6 | 6.1 |
| 2 2 −11 | 1.8189 | 50.11 | 2 | 96.7 | 0.7 | 56.1 | 4.2 |
| 2 1 13 | 1.8177 | 50.15 | 2 | 204.6 | 3.1 | 53.6 | 3.9 |
| −1 1 13 | 1.8167 | 50.18 | 2 | 214.8 | 3.5 | 53.4 | 3.8 |
| 0 3 −4 | 1.7832 | 51.19 | 2 | 213.6 | 3.3 | 58.8 | 4.5 |
| 3 0 5 | 1.7772 | 51.37 | 2 | 197.5 | 2.8 | 69.8 | 6.3 |
| 0 3 6 | 1.7771 | 51.38 | 2 | 246.9 | 4.3 | 81.0 | 8.5 |
| 3 0 −5 | 1.7741 | 51.47 | 2 | 270.7 | 5.2 | 81.3 | 8.5 |
| 3 3 −4 | 1.7727 | 51.51 | 2 | 219.2 | 3.4 | 73.0 | 6.8 |
| 3 3 6 | 1.7698 | 51.60 | 2 | 220.7 | 3.4 | 62.4 | 5.0 |
| 1 −1 13 | 1.7608 | 51.89 | 2 | 403.9 | 11.3 | 119.6 | 18.2 |
| 2 2 13 | 1.7551 | 52.07 | 2 | 116.1 | 0.9 | 53.7 | 3.6 |
| 2 1 −13 | 1.7539 | 52.10 | 2 | 414.6 | 11.8 | 111.4 | 15.7 |
| 1 2 14 | 1.7515 | 52.18 | 2 | 410.0 | 11.5 | 116.9 | 17.2 |
| 2 2 −12 | 1.7314 | 52.84 | 2 | 153.8 | 1.6 | 58.0 | 4.2 |
| 1 2 −13 | 1.7286 | 52.93 | 2 | 282.0 | 5.3 | 88.6 | 9.7 |
| 2 1 14 | 1.7235 | 53.10 | 2 | 243.7 | 3.9 | 72.8 | 6.5 |
| −1 1 14 | 1.7223 | 53.13 | 2 | 209.1 | 2.9 | 61.7 | 4.7 |
| 2 2 14 | 1.6717 | 54.88 | 2 | 150.9 | 1.4 | 59.4 | 4.1 |
| 1 −1 14 | 1.6709 | 54.90 | 2 | 271.9 | 4.5 | 69.5 | 5.6 |
| 2 1 −14 | 1.6648 | 55.12 | 2 | 256.4 | 4.0 | 74.9 | 6.5 |
| 1 2 15 | 1.6625 | 55.20 | 2 | 259.5 | 4.1 | 70.6 | 5.7 |
| 2 2 −13 | 1.6495 | 55.68 | 2 | 171.0 | 1.7 | 68.6 | 5.3 |
| 2 0 14 | 1.6250 | 56.59 | 2 | 128.1 | 0.9 | 59.1 | 3.9 |
| −2 2 2 | 1.6215 | 56.72 | 2 | 182.0 | 1.9 | 59.7 | 3.9 |
| 2 4 0 | 1.6183 | 56.85 | 2 | 152.3 | 1.3 | 59.4 | 3.9 |
| 4 2 2 | 1.6132 | 57.04 | 2 | 181.1 | 1.8 | 60.7 | 4.0 |
| −2 2 3 | 1.6111 | 57.13 | 2 | 153.7 | 1.3 | 64.6 | 4.5 |
| 0 3 −8 | 1.6097 | 57.18 | 2 | 268.6 | 4.0 | 81.1 | 7.2 |
| 3 0 9 | 1.6044 | 57.39 | 2 | 268.1 | 4.0 | 67.8 | 5.0 |
| 4 2 3 | 1.6033 | 57.43 | 2 | 135.8 | 1.0 | 63.6 | 4.4 |
| 0 3 10 | 1.6016 | 57.50 | 2 | 256.1 | 3.6 | 62.4 | 4.2 |
| 3 3 −8 | 1.6011 | 57.52 | 2 | 288.1 | 4.6 | 72.9 | 5.7 |
| 3 0 −9 | 1.6003 | 57.55 | 2 | 277.5 | 4.2 | 81.9 | 7.2 |
| 3 3 10 | 1.5971 | 57.67 | 2 | 287.8 | 4.5 | 87.3 | 8.2 |
| 2 2 15 | 1.5939 | 57.80 | 2 | 153.7 | 1.3 | 65.9 | 4.6 |
| 2 −2 3 | 1.5925 | 57.85 | 2 | 198.5 | 2.1 | 67.2 | 4.8 |
| 2 4 5 | 1.5852 | 58.15 | 2 | 246.9 | 3.3 | 75.3 | 6.0 |
| 4 2 −3 | 1.5824 | 58.26 | 2 | 239.0 | 3.1 | 82.4 | 7.2 |
| −2 2 5 | 1.5754 | 58.54 | 2 | 270.9 | 3.9 | 70.3 | 5.2 |
| 2 4 −3 | 1.5750 | 58.56 | 2 | 292.5 | 4.5 | 82.0 | 7.0 |
| 2 2 −14 | 1.5732 | 58.63 | 2 | 162.0 | 1.4 | 60.9 | 3.9 |
| 2 −2 4 | 1.5717 | 58.70 | 2 | 393.8 | 8.2 | 105.0 | 11.5 |
| 4 2 5 | 1.5690 | 58.81 | 2 | 283.6 | 4.2 | 75.5 | 5.9 |
| 2 4 6 | 1.5637 | 59.02 | 2 | 344.6 | 6.2 | 98.4 | 10.0 |
| 4 2 −4 | 1.5615 | 59.11 | 2 | 373.7 | 7.2 | 96.4 | 9.6 |
| −2 2 6 | 1.5511 | 59.55 | 2 | 193.4 | 1.9 | 63.4 | 4.1 |
| 2 −2 5 | 1.5468 | 59.74 | 2 | 244.5 | 3.0 | 64.9 | 4.3 |
| 0 0 18 | 1.5460 | 59.77 | 2 | 526.7 | 14.0 | 160.9 | 26.3 |
| 4 2 6 | 1.5454 | 59.79 | 2 | 214.9 | 2.3 | 72.3 | 5.3 |
| 2 2 −15 | 1.5022 | 61.70 | 2 | 120.1 | 0.7 | 66.4 | 4.3 |
| 2 4 −6 | 1.4946 | 62.05 | 2 | 192.2 | 1.7 | 75.9 | 5.5 |
| 2 −2 7 | 1.4875 | 62.38 | 2 | 212.5 | 2.1 | 75.7 | 5.5 |
| 2 4 9 | 1.4786 | 62.79 | 2 | 220.7 | 2.2 | 73.7 | 5.1 |
| 4 2 −7 | 1.4778 | 62.83 | 2 | 216.1 | 2.1 | 78.1 | 5.7 |
| −2 2 9 | 1.4598 | 63.69 | 2 | 220.3 | 2.1 | 67.8 | 4.3 |
| 4 2 9 | 1.4561 | 63.88 | 2 | 226.2 | 2.2 | 80.8 | 6.0 |
| 2 −2 9 | 1.4195 | 65.73 | 2 | 266.7 | 2.9 | 81.3 | 5.8 |
| 2 4 11 | 1.4106 | 66.20 | 2 | 304.3 | 3.7 | 95.8 | 8.0 |
| 4 2 −9 | 1.4105 | 66.20 | 2 | 197.4 | 1.6 | 67.0 | 3.9 |
| 2 4 −9 | 1.3928 | 67.15 | 2 | 185.2 | 1.3 | 67.4 | 3.9 |
| −2 2 11 | 1.3896 | 67.33 | 2 | 186.9 | 1.4 | 68.0 | 4.0 |
| 2 −2 11 | 1.3472 | 69.75 | 2 | 179.4 | 1.2 | 73.3 | 4.4 |

### Limits

As a test, six supercells were drawn from the harmonic phonons' own distribution of displacements, with zero-point motion. This is the rms force that the harmonic constants miss in them, as a share of the whole, at the first of 100, 300 and 600 K where it passes 40%. The test's supercell is smaller than the phonons', and has harmonic constants of its own. A large share need not shift an element's mean frequency much.

| T (K) | All atoms of S533 | O | Fe | Co | Zn | Br |
| --- | --- | --- | --- | --- | --- | --- |
| 600 | 43% | 40% | 50% | 42% | 44% | 41% |

Texture, absorption, anomalous scattering and diffuse scattering are left out. The peaks' angles have no error bar, since the learned potential's relaxed structure is too far from DFT's for their lines to be compared. The neutron pattern is the nuclei's alone, with no magnetic lines. For these phonons DFT's structure of S533 was relaxed afresh in the learned potential, which changed it by 0.4% in volume and up to 0.60 Å in an atom's place. Only the thermal motion and expansion come from the result, which can differ from the search's structure too. In S533 43% of the rms force at 600 K isn't harmonic, so its values at that temperature and above are rough. No separate long-range electric term is added to the phonons, so the splitting of longitudinal from transverse optical modes is missing at Γ and rough near it. Fluorescence from Co and Fe would raise the background at this wavelength (copper Kα₁).

## Local structure and the atoms' vibrations of polymorph S533

The phonons here are calculated in the learned interatomic potential that was used for the structure search.

Total scattering and X-ray absorption fine structure see distances between atoms, blurred by vibration. Neighbours tend to move together, so the blur is less than their separate motions would give. For two atoms joined by the unit vector d, the mean square relative displacement is σ² = d·U₁·d + d·U₂·d − 2⟨(d·u₁)(d·u₂)⟩, where U is an atom's own mean square displacement and the last term is summed over all the phonons with their phases.

### Polymorph S533

The phonons are the learned potential's, from a supercell of 1638 atoms and a mesh of 12×12×2 wave vectors. Distances are those of its static structure, with no thermal expansion.

#### Near contacts

Each row is a set of contacts that symmetry makes equal, in the first shell of its two elements. Two elements are listed if their shortest distance is within 1.25 times the larger of their nearest-neighbour distances. A shell ends at the widest gap in their distances that begins within 1.35 times the shortest. σ² is in Å². The last column is the share of the two atoms' separate motion at 300 K that their moving together removes.

| Pair | Length (Å) | In the primitive cell | σ² at 20 K | σ² at 100 K | σ² at 200 K | σ² at 300 K | σ² at 450 K | σ² at 600 K | Correlation |
| --- | --- | --- | --- | --- | --- | --- | --- | --- | --- |
| Fe–O | 1.873 | 1 | 0.0023 | 0.0023 | 0.0025 | 0.0028 | 0.0034 | 0.0041 | 89% |
| Fe–O | 1.937 | 1 | 0.0027 | 0.0028 | 0.0030 | 0.0035 | 0.0045 | 0.0056 | 84% |
| Fe–O | 1.979 | 1 | 0.0030 | 0.0031 | 0.0035 | 0.0043 | 0.0056 | 0.0071 | 82% |
| Fe–O | 2.002 | 1 | 0.0031 | 0.0033 | 0.0039 | 0.0048 | 0.0064 | 0.0081 | 81% |
| Fe–O | 2.236 | 1 | 0.0053 | 0.0067 | 0.0100 | 0.0138 | 0.0199 | 0.0262 | 63% |
| Zn–O | 1.891 | 1 | 0.0024 | 0.0025 | 0.0027 | 0.0032 | 0.0040 | 0.0050 | 91% |
| Zn–O | 1.911 | 1 | 0.0025 | 0.0026 | 0.0029 | 0.0035 | 0.0045 | 0.0056 | 88% |
| Zn–O | 1.957 | 1 | 0.0029 | 0.0030 | 0.0034 | 0.0041 | 0.0054 | 0.0069 | 87% |
| Zn–O | 1.970 | 1 | 0.0030 | 0.0031 | 0.0035 | 0.0042 | 0.0056 | 0.0070 | 84% |
| Zn–O | 1.983 | 1 | 0.0031 | 0.0033 | 0.0039 | 0.0048 | 0.0065 | 0.0082 | 85% |
| Zn–O | 2.002 | 1 | 0.0032 | 0.0034 | 0.0040 | 0.0050 | 0.0067 | 0.0086 | 82% |
| Fe–Br | 2.446 | 1 | 0.0022 | 0.0024 | 0.0034 | 0.0046 | 0.0066 | 0.0087 | 87% |
| Fe–Br | 2.570 | 1 | 0.0030 | 0.0037 | 0.0059 | 0.0083 | 0.0121 | 0.0160 | 83% |
| Fe–Br | 2.603 | 1 | 0.0031 | 0.0040 | 0.0063 | 0.0090 | 0.0132 | 0.0174 | 70% |
| Fe–Br | 2.606 | 1 | 0.0031 | 0.0040 | 0.0064 | 0.0091 | 0.0134 | 0.0177 | 70% |
| Fe–Br | 2.607 | 1 | 0.0031 | 0.0040 | 0.0065 | 0.0092 | 0.0134 | 0.0178 | 70% |
| Fe–Br | 2.608 | 1 | 0.0031 | 0.0041 | 0.0065 | 0.0092 | 0.0135 | 0.0178 | 70% |
| Fe–Br | 2.609 | 1 | 0.0031 | 0.0041 | 0.0065 | 0.0093 | 0.0136 | 0.0179 | 70% |
| Fe–Br | 2.609 | 1 | 0.0032 | 0.0041 | 0.0065 | 0.0093 | 0.0136 | 0.0180 | 69% |
| Fe–Br | 2.614 | 1 | 0.0032 | 0.0041 | 0.0066 | 0.0095 | 0.0138 | 0.0183 | 69% |
| Fe–Br | 2.615 | 1 | 0.0032 | 0.0041 | 0.0066 | 0.0095 | 0.0139 | 0.0183 | 69% |
| Fe–Br | 2.615 | 1 | 0.0032 | 0.0041 | 0.0066 | 0.0095 | 0.0139 | 0.0183 | 69% |
| Fe–Br | 2.615 | 1 | 0.0032 | 0.0042 | 0.0067 | 0.0095 | 0.0140 | 0.0184 | 69% |
| Fe–Br | 2.615 | 1 | 0.0032 | 0.0042 | 0.0067 | 0.0095 | 0.0139 | 0.0184 | 69% |
| Fe–Br | 2.617 | 1 | 0.0032 | 0.0042 | 0.0067 | 0.0096 | 0.0141 | 0.0186 | 69% |
| Fe–Br | 2.619 | 1 | 0.0032 | 0.0042 | 0.0068 | 0.0097 | 0.0142 | 0.0187 | 69% |
| Fe–Br | 2.619 | 1 | 0.0032 | 0.0042 | 0.0068 | 0.0097 | 0.0142 | 0.0187 | 69% |
| Fe–Br | 2.619 | 1 | 0.0032 | 0.0042 | 0.0068 | 0.0096 | 0.0141 | 0.0187 | 69% |
| Fe–Br | 2.621 | 1 | 0.0032 | 0.0042 | 0.0068 | 0.0097 | 0.0143 | 0.0189 | 69% |
| Fe–Br | 2.621 | 1 | 0.0032 | 0.0042 | 0.0068 | 0.0098 | 0.0143 | 0.0189 | 69% |
| Fe–Br | 2.630 | 1 | 0.0033 | 0.0044 | 0.0071 | 0.0102 | 0.0150 | 0.0198 | 69% |
| Fe–Br | 2.705 | 1 | 0.0039 | 0.0058 | 0.0099 | 0.0144 | 0.0212 | 0.0281 | 62% |
| Fe–Br | 3.180 | 1 | 0.0082 | 0.0222 | 0.0427 | 0.0636 | 0.0951 | 0.1266 | −5% |
| Fe–Br | 3.209 | 1 | 0.0059 | 0.0124 | 0.0231 | 0.0342 | 0.0509 | 0.0677 | 16% |
| Co–Br | 2.582 | 1 | 0.0031 | 0.0040 | 0.0063 | 0.0090 | 0.0132 | 0.0174 | 69% |
| Co–Br | 2.582 | 1 | 0.0031 | 0.0040 | 0.0063 | 0.0090 | 0.0132 | 0.0175 | 69% |
| Co–Br | 2.583 | 1 | 0.0031 | 0.0039 | 0.0063 | 0.0090 | 0.0132 | 0.0174 | 69% |
| Co–Br | 2.584 | 1 | 0.0031 | 0.0040 | 0.0064 | 0.0092 | 0.0134 | 0.0178 | 69% |
| Co–Br | 2.584 | 1 | 0.0031 | 0.0041 | 0.0065 | 0.0093 | 0.0137 | 0.0181 | 69% |
| Co–Br | 2.585 | 1 | 0.0031 | 0.0040 | 0.0065 | 0.0092 | 0.0135 | 0.0179 | 69% |
| Co–Br | 2.585 | 1 | 0.0031 | 0.0041 | 0.0066 | 0.0094 | 0.0138 | 0.0182 | 69% |
| Co–Br | 2.585 | 1 | 0.0031 | 0.0041 | 0.0066 | 0.0093 | 0.0137 | 0.0181 | 69% |
| Co–Br | 2.588 | 1 | 0.0031 | 0.0040 | 0.0065 | 0.0092 | 0.0135 | 0.0179 | 68% |
| Co–Br | 2.589 | 1 | 0.0031 | 0.0041 | 0.0065 | 0.0093 | 0.0137 | 0.0181 | 68% |
| Co–Br | 2.589 | 1 | 0.0031 | 0.0040 | 0.0065 | 0.0093 | 0.0136 | 0.0180 | 68% |
| Co–Br | 2.590 | 1 | 0.0031 | 0.0041 | 0.0065 | 0.0093 | 0.0137 | 0.0181 | 68% |
| Co–Br | 2.590 | 1 | 0.0032 | 0.0041 | 0.0067 | 0.0095 | 0.0140 | 0.0185 | 68% |
| Co–Br | 2.591 | 1 | 0.0032 | 0.0041 | 0.0066 | 0.0094 | 0.0138 | 0.0183 | 69% |
| Co–Br | 2.591 | 1 | 0.0032 | 0.0042 | 0.0068 | 0.0097 | 0.0142 | 0.0188 | 68% |
| Co–Br | 2.591 | 1 | 0.0031 | 0.0041 | 0.0066 | 0.0094 | 0.0137 | 0.0181 | 68% |
| Co–Br | 2.591 | 1 | 0.0032 | 0.0042 | 0.0067 | 0.0096 | 0.0141 | 0.0187 | 68% |
| Co–Br | 2.592 | 1 | 0.0031 | 0.0041 | 0.0066 | 0.0094 | 0.0138 | 0.0182 | 68% |
| Co–Br | 2.592 | 1 | 0.0032 | 0.0042 | 0.0068 | 0.0098 | 0.0144 | 0.0190 | 68% |
| Co–Br | 2.593 | 1 | 0.0032 | 0.0041 | 0.0067 | 0.0096 | 0.0140 | 0.0185 | 68% |
| Co–Br | 2.593 | 1 | 0.0032 | 0.0042 | 0.0069 | 0.0098 | 0.0144 | 0.0190 | 68% |
| Co–Br | 2.594 | 1 | 0.0032 | 0.0041 | 0.0067 | 0.0095 | 0.0140 | 0.0185 | 68% |
| Co–Br | 2.594 | 1 | 0.0032 | 0.0042 | 0.0067 | 0.0096 | 0.0141 | 0.0186 | 68% |
| Co–Br | 2.594 | 1 | 0.0032 | 0.0042 | 0.0068 | 0.0098 | 0.0143 | 0.0189 | 69% |
| Co–Br | 2.595 | 1 | 0.0032 | 0.0042 | 0.0069 | 0.0099 | 0.0145 | 0.0191 | 68% |
| Co–Br | 2.595 | 1 | 0.0032 | 0.0042 | 0.0069 | 0.0099 | 0.0145 | 0.0191 | 68% |
| Co–Br | 2.597 | 1 | 0.0032 | 0.0043 | 0.0070 | 0.0100 | 0.0147 | 0.0194 | 68% |
| Co–Br | 2.598 | 1 | 0.0032 | 0.0042 | 0.0069 | 0.0098 | 0.0144 | 0.0190 | 68% |
| Co–Br | 2.599 | 1 | 0.0032 | 0.0042 | 0.0069 | 0.0098 | 0.0144 | 0.0190 | 68% |
| Co–Br | 2.600 | 1 | 0.0032 | 0.0043 | 0.0070 | 0.0099 | 0.0146 | 0.0193 | 68% |
| Zn–Br | 2.350 | 1 | 0.0019 | 0.0021 | 0.0028 | 0.0038 | 0.0054 | 0.0070 | 87% |
| Zn–Br | 2.369 | 1 | 0.0020 | 0.0022 | 0.0030 | 0.0040 | 0.0057 | 0.0075 | 87% |
| Zn–Br | 2.390 | 1 | 0.0021 | 0.0024 | 0.0034 | 0.0046 | 0.0066 | 0.0087 | 87% |
| Zn–Br | 2.400 | 1 | 0.0021 | 0.0024 | 0.0034 | 0.0047 | 0.0067 | 0.0088 | 86% |
| Zn–Br | 2.418 | 1 | 0.0023 | 0.0026 | 0.0037 | 0.0051 | 0.0073 | 0.0096 | 87% |
| Zn–Br | 2.436 | 1 | 0.0023 | 0.0027 | 0.0040 | 0.0056 | 0.0080 | 0.0106 | 79% |
| Zn–Br | 2.449 | 1 | 0.0026 | 0.0032 | 0.0050 | 0.0070 | 0.0102 | 0.0135 | 89% |
| Zn–Br | 2.466 | 1 | 0.0026 | 0.0032 | 0.0049 | 0.0069 | 0.0100 | 0.0132 | 78% |
| Zn–Br | 2.491 | 1 | 0.0028 | 0.0035 | 0.0056 | 0.0079 | 0.0116 | 0.0153 | 82% |
| Zn–Br | 2.597 | 1 | 0.0035 | 0.0052 | 0.0089 | 0.0129 | 0.0190 | 0.0252 | 63% |
| Zn–Br | 2.598 | 1 | 0.0036 | 0.0052 | 0.0089 | 0.0129 | 0.0190 | 0.0252 | 63% |
| Zn–Br | 2.603 | 1 | 0.0036 | 0.0054 | 0.0092 | 0.0134 | 0.0197 | 0.0262 | 63% |
| Zn–Br | 2.606 | 1 | 0.0037 | 0.0055 | 0.0094 | 0.0137 | 0.0202 | 0.0268 | 62% |
| Zn–Br | 2.609 | 1 | 0.0039 | 0.0060 | 0.0103 | 0.0150 | 0.0223 | 0.0295 | 65% |
| Zn–Br | 2.611 | 1 | 0.0037 | 0.0056 | 0.0096 | 0.0140 | 0.0207 | 0.0275 | 61% |
| Zn–Br | 2.614 | 1 | 0.0038 | 0.0058 | 0.0099 | 0.0145 | 0.0214 | 0.0284 | 61% |

Where a shell is narrow, a measurement sees its thermal σ² and the static variance of its lengths added together. By kind, and split at any gap of over 0.2 Å, these are:

| Pair | Contacts in the primitive cell | Mean length (Å) | Static variance (Å²) | Thermal σ² at 20 K (Å²) | At 300 K | Range of lengths (Å) | Range of σ² at 300 K |
| --- | --- | --- | --- | --- | --- | --- | --- |
| Fe–O from 1.87 Å | 4 | 1.948 | 0.0024 | 0.0028 | 0.0038 | 1.873 to 2.002 | 0.0028 to 0.0048 |
| Fe–O from 2.24 Å | 1 | 2.236 | 0.0000 | 0.0053 | 0.0138 | 2.236 to 2.236 | 0.0138 to 0.0138 |
| Zn–O | 6 | 1.952 | 0.0015 | 0.0028 | 0.0041 | 1.891 to 2.002 | 0.0032 to 0.0050 |
| Fe–Br from 2.45 Å | 21 | 2.609 | 0.0018 | 0.0032 | 0.0094 | 2.446 to 2.705 | 0.0046 to 0.0144 |
| Fe–Br from 3.18 Å | 2 | 3.195 | 0.0002 | 0.0070 | 0.0489 | 3.180 to 3.209 | 0.0342 to 0.0636 |
| Co–Br | 30 | 2.591 | 0.0000 | 0.0032 | 0.0095 | 2.582 to 2.600 | 0.0090 to 0.0100 |
| Zn–Br | 16 | 2.500 | 0.0097 | 0.0029 | 0.0091 | 2.350 to 2.614 | 0.0038 to 0.0150 |

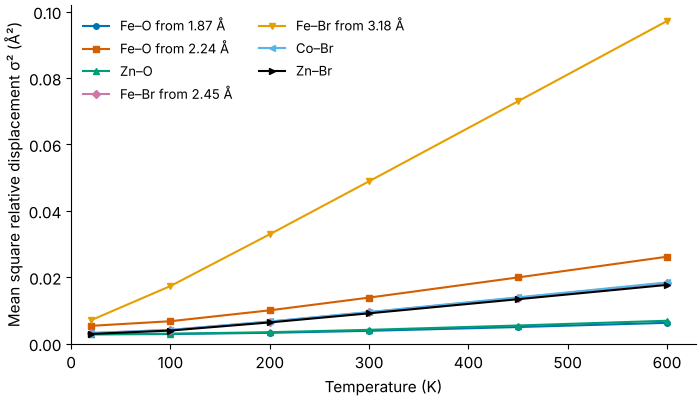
The mean σ² of each kind of near contact in S533. A stiff bond has a small value that rises slowly.

#### Pair distribution

Every pair within 13.5 Å adds a Gaussian of variance σ² at its distance. With ρᵢⱼ(r) the pairs of two elements per Å and per atom, each counted from both of its atoms, ρ the atoms per Å³ and w an element's weight, G(r) = Σ wᵢ·wⱼ·ρᵢⱼ(r)/(⟨w⟩²·r) − 4πr·ρ. Here ρ = 1/23.852. For X-rays w is taken as the atomic number, and for neutrons it is the natural element's scattering length in pymatgen's table. At 300 K, in 1/Å²:

| r (Å) | X-rays | neutrons |
| --- | --- | --- |
| 1.20 | −0.63 | −0.63 |
| 1.30 | −0.68 | −0.68 |
| 1.40 | −0.74 | −0.74 |
| 1.50 | −0.79 | −0.79 |
| 1.60 | −0.84 | −0.84 |
| 1.70 | −0.90 | −0.89 |
| 1.80 | −0.90 | −0.74 |
| 1.90 | −0.74 | 0.10 |
| 2.00 | −0.81 | −0.06 |
| 2.10 | −1.05 | −0.86 |
| 2.20 | −1.12 | −1.04 |
| 2.30 | −0.73 | −0.73 |
| 2.40 | 0.41 | 0.18 |
| 2.50 | 1.95 | 1.40 |
| 2.60 | 2.95 | 2.37 |
| 2.70 | 1.11 | 0.97 |
| 2.80 | −0.80 | −0.70 |
| 2.90 | −1.34 | −1.18 |
| 3.00 | −1.36 | −1.15 |
| 3.10 | −1.29 | −1.02 |
| 3.20 | −1.27 | −0.95 |
| 3.30 | −1.18 | −0.81 |
| 3.40 | −0.72 | −0.35 |
| 3.50 | 0.77 | 0.98 |
| 3.60 | 3.21 | 3.12 |
| 3.70 | 4.63 | 4.35 |
| 3.80 | 3.76 | 3.57 |
| 3.90 | 1.74 | 1.74 |
| 4.00 | 0.09 | 0.20 |
| 4.10 | −0.91 | −0.76 |
| 4.20 | −1.41 | −1.28 |
| 4.30 | −1.40 | −1.34 |
| 4.40 | −0.86 | −0.93 |
| 4.50 | −0.21 | −0.44 |
| 4.60 | −0.24 | −0.46 |
| 4.70 | −0.93 | −0.97 |
| 4.80 | −1.54 | −1.42 |
| 4.90 | −1.63 | −1.47 |
| 5.00 | −1.17 | −1.02 |
| 5.10 | −0.37 | −0.31 |
| 5.20 | 0.15 | 0.14 |
| 5.30 | −0.09 | −0.05 |
| 5.40 | −0.67 | −0.54 |
| 5.50 | −1.11 | −0.92 |
| 5.60 | −1.21 | −1.01 |
| 5.70 | −0.64 | −0.55 |
| 5.80 | 0.47 | 0.34 |
| 5.90 | 1.03 | 0.78 |
| 6.00 | 0.47 | 0.30 |
| 6.10 | −0.20 | −0.24 |
| 6.20 | 0.20 | 0.18 |
| 6.30 | 1.78 | 1.68 |
| 6.40 | 3.35 | 3.19 |
| 6.50 | 3.25 | 3.12 |
| 6.60 | 1.46 | 1.41 |
| 6.70 | −0.56 | −0.51 |
| 6.80 | −1.73 | −1.62 |
| 6.90 | −1.96 | −1.82 |
| 7.00 | −1.51 | −1.38 |
| 7.10 | −0.70 | −0.62 |
| 7.20 | 0.16 | 0.17 |
| 7.30 | 0.88 | 0.84 |
| 7.40 | 1.21 | 1.16 |
| 7.50 | 0.77 | 0.77 |
| 7.60 | −0.25 | −0.16 |
| 7.70 | −0.87 | −0.78 |
| 7.80 | −0.63 | −0.67 |
| 7.90 | −0.26 | −0.40 |
| 8.00 | −0.46 | −0.56 |

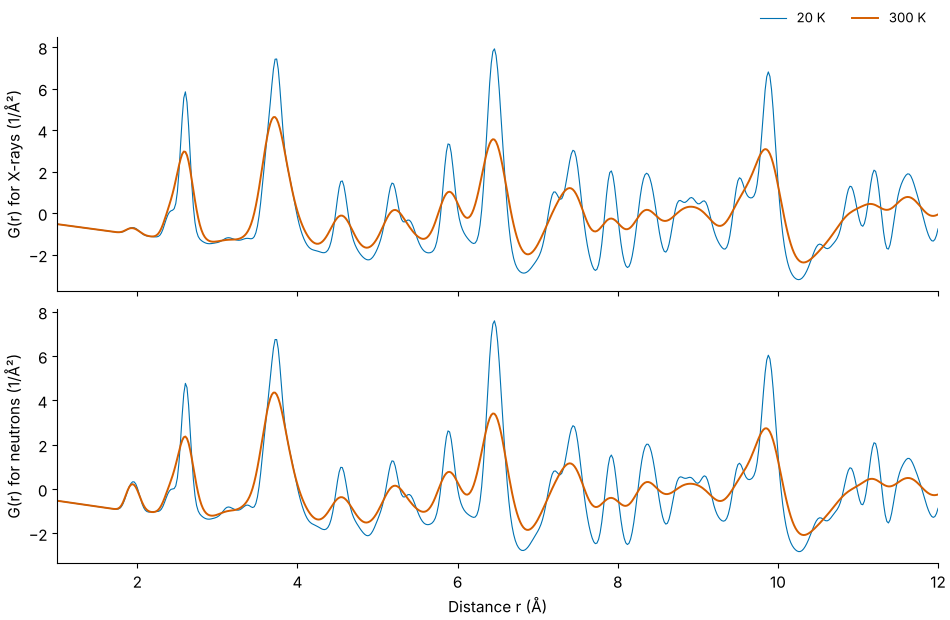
The reduced pair distribution function of S533 at 20 and 300 K, weighted for X-rays and for neutrons. The peaks' widths come from harmonic vibration alone, with no instrument's blur.

#### Kinetic energies and isotopes

An atom's kinetic energy K is half of its share of every mode's energy, and its mean force constant is its mass times its mean square angular frequency. K exceeds the classical 3kT/2 by an amount that, when hot, goes as the force constant over the mass, so among one element's sites the stiffest draws the heavy isotopes most. Modes too soft to count elsewhere are given their classical energy here. For a nominal isotope one unit heavier than the element's mean mass m, whether or not it has one, ln β = (K/kT − 3/2)/(m + 1), to first order in the mass. For the first site below at 300 K that is (54.637/25.852 − 1.5)/(16.00 + 1) = 36.09×10⁻³. Between two phases at equilibrium the difference of their 1000 ln β is the vibrational part of the fractionation, per thousand. In the heaviest elements the nucleus's size matters more.

| Element | Atoms | Nearest neighbour (Å) | K at 20 K (meV) | K at 300 K | K at 600 K | Force constant (N/m) | 1000 ln β at 300 K | At 600 K |
| --- | --- | --- | --- | --- | --- | --- | --- | --- |
| O | 1 | 1.873 | 40.847 | 54.637 | 86.223 | 227 | 36.09 | 9.86 |
| O | 1 | 1.937 | 39.194 | 52.282 | 84.763 | 187 | 30.73 | 8.20 |
| O | 1 | 1.970 | 41.201 | 53.183 | 85.232 | 199 | 32.78 | 8.73 |
| Fe | 1 | 1.873 | 17.609 | 42.531 | 79.521 | 177 | 2.55 | 0.67 |
| Fe | 1 | 2.608 | 14.009 | 40.670 | 78.512 | 85 | 1.29 | 0.33 |
| Fe | 1 | 2.603 | 14.311 | 40.755 | 78.555 | 89 | 1.35 | 0.34 |
| Fe | 1 | 1.937 | 15.834 | 41.685 | 79.060 | 135 | 1.98 | 0.51 |
| Fe | 1 | 2.607 | 14.010 | 40.671 | 78.512 | 85 | 1.29 | 0.33 |
| Co | 1 | 2.582 | 13.808 | 40.606 | 78.479 | 86 | 1.18 | 0.30 |
| Co | 1 | 2.582 | 13.757 | 40.592 | 78.472 | 86 | 1.17 | 0.30 |
| Co | 1 | 2.584 | 13.611 | 40.556 | 78.454 | 84 | 1.15 | 0.29 |
| Co | 1 | 2.583 | 13.867 | 40.621 | 78.486 | 87 | 1.19 | 0.30 |
| Co | 1 | 2.585 | 13.869 | 40.625 | 78.488 | 87 | 1.19 | 0.30 |
| Zn | 1 | 2.597 | 10.741 | 39.927 | 78.135 | 60 | 0.67 | 0.17 |
| Zn | 1 | 1.983 | 15.635 | 41.446 | 78.922 | 143 | 1.55 | 0.40 |
| Zn | 1 | 1.911 | 16.057 | 41.690 | 79.058 | 157 | 1.70 | 0.44 |
| Zn | 1 | 1.957 | 14.673 | 41.211 | 78.801 | 130 | 1.42 | 0.36 |
| Zn | 1 | 1.891 | 15.003 | 41.485 | 78.954 | 147 | 1.58 | 0.41 |
| Br | 1 | 2.597 | 11.062 | 39.949 | 78.145 | 75 | 0.56 | 0.14 |
| Br | 1 | 2.583 | 11.251 | 39.981 | 78.162 | 77 | 0.58 | 0.14 |
| Br | 1 | 2.595 | 11.092 | 39.956 | 78.149 | 75 | 0.56 | 0.14 |
| Br | 1 | 2.584 | 11.142 | 39.959 | 78.150 | 75 | 0.56 | 0.14 |
| Br | 1 | 2.350 | 10.899 | 40.118 | 78.234 | 86 | 0.64 | 0.16 |
| Br | 1 | 2.446 | 10.539 | 40.058 | 78.203 | 82 | 0.61 | 0.15 |
| Br | 1 | 2.595 | 10.995 | 39.936 | 78.139 | 74 | 0.55 | 0.14 |
| Br | 1 | 2.591 | 11.018 | 39.939 | 78.140 | 74 | 0.56 | 0.14 |
| Br | 1 | 2.593 | 11.059 | 39.948 | 78.145 | 75 | 0.56 | 0.14 |
| Br | 1 | 2.582 | 11.258 | 39.983 | 78.162 | 77 | 0.58 | 0.14 |
| Br | 1 | 2.584 | 11.102 | 39.958 | 78.150 | 75 | 0.56 | 0.14 |
| Br | 1 | 2.585 | 11.174 | 39.966 | 78.154 | 76 | 0.57 | 0.14 |
| Br | 1 | 2.390 | 11.409 | 40.230 | 78.290 | 93 | 0.69 | 0.18 |
| Br | 1 | 2.466 | 10.024 | 39.820 | 78.081 | 67 | 0.50 | 0.13 |
| Br | 1 | 2.592 | 10.991 | 39.933 | 78.137 | 74 | 0.55 | 0.14 |
| Br | 1 | 2.585 | 11.022 | 39.939 | 78.140 | 74 | 0.55 | 0.14 |
| Br | 1 | 2.585 | 11.091 | 39.955 | 78.148 | 75 | 0.56 | 0.14 |
| Br | 1 | 2.582 | 11.258 | 39.983 | 78.162 | 77 | 0.58 | 0.14 |
| Br | 1 | 2.591 | 11.098 | 39.958 | 78.150 | 75 | 0.56 | 0.14 |
| Br | 1 | 2.590 | 11.060 | 39.940 | 78.140 | 74 | 0.56 | 0.14 |
| Br | 1 | 2.436 | 10.515 | 39.892 | 78.118 | 71 | 0.53 | 0.13 |
| Br | 1 | 2.369 | 11.139 | 40.214 | 78.283 | 92 | 0.69 | 0.17 |
| Br | 1 | 2.590 | 10.966 | 39.925 | 78.133 | 73 | 0.55 | 0.14 |
| Br | 1 | 2.594 | 11.026 | 39.940 | 78.141 | 74 | 0.56 | 0.14 |

### Limits

As a test, six supercells were drawn from the harmonic phonons' own distribution of displacements, with zero-point motion. This is the rms force that the harmonic constants miss in them, as a share of the whole, at the first of 100, 300 and 600 K where it passes 40%. The test's supercell is smaller than the phonons', and has harmonic constants of its own. A large share need not shift an element's mean frequency much.

| T (K) | All atoms of S533 | O | Fe | Co | Zn | Br |
| --- | --- | --- | --- | --- | --- | --- |
| 600 | 43% | 40% | 50% | 42% | 44% | 41% |

The motion is harmonic, so the peaks are symmetric. These values have no error bar of their own. For these phonons DFT's structure of S533 was relaxed afresh in the learned potential, which changed it by 0.4% in volume and up to 0.60 Å in an atom's place. The phonons are those of the result, which can differ from the search's structure too. The potential has no spins, so magnetic order, its heat capacity and its coupling to the lattice are left out. In S533 43% of the rms force at 600 K isn't harmonic, so its values at that temperature and above are rough. No separate long-range electric term is added to the phonons, so the splitting of longitudinal from transverse optical modes is missing at Γ and rough near it.
